# Simulated properties of Sn5PbCO4, polymorph F3

The nominal charges in Sn5PbCO4 are Sn +2, Pb +2, C -4 and O -2. A structure search gave the polymorphs and their orderings their names. These logs supplement a report on the compound, whose other calculations supply the inputs that aren't derived here.

## Charges and bonding of Sn5PbCO4 in polymorph F3

Values are weighted means over 2 orderings of this polymorph, ordering F3-1 (P1) (51%) and ordering F3-22 (P1) (45%), which together stand for 96% of its weight at 300 K. Each one's share includes the orderings that it stands for, which have no DFT of their own.

Bader's analysis divides space at the surfaces across which the electron density has no gradient, so that each nucleus has a basin. The basins were found in the density of all electrons, rebuilt from the projector-augmented waves, with the weights of Yu and Trinkle in critic2. The smooth valence density was then added up in them, since a grid can't resolve the cusps at the nuclei.

### Ordering F3-1 (P1)

The cell has 44 atoms, and these vectors in Å, which fix the axes x, y and z and all fractional coordinates: a₁ = (7.9477, 0.0043, 0.0005); a₂ = (-0.0385, 8.2394, 0.0021); a₃ = (-2.0918, -1.8082, 14.1750). The density is that of r²SCAN+rVV10 in VASP at 600 eV, on a 4×4×3 mesh of k-points, and is tabulated on a grid of 120×120×216 points.

```
       N       E                     dE             d eps       ncg     rms          rms(c)
DAV:   1    -0.877964596432E+03   -0.87796E+03   -0.15382E+01 26520   0.668E+01    0.450E+00
DAV:   2    -0.875872935606E+03    0.20917E+01   -0.67582E+00 27384   0.328E+01    0.249E+00
DAV:   3    -0.875572239454E+03    0.30070E+00   -0.21437E+00 27528   0.322E+01    0.148E+00
DAV:   4    -0.875653341288E+03   -0.81102E-01   -0.12855E+00 27664   0.131E+01    0.107E+00
DAV:   5    -0.875663854665E+03   -0.10513E-01   -0.18150E-01 26920   0.548E+00    0.589E-01
DAV:   6    -0.875666113724E+03   -0.22591E-02   -0.71001E-02 25544   0.347E+00    0.261E-01
DAV:   7    -0.875666664552E+03   -0.55083E-03   -0.20481E-02 26728   0.208E+00    0.174E-01
DAV:   8    -0.875666561126E+03    0.10343E-03   -0.82807E-03 26992   0.896E-01    0.122E-01
DAV:   9    -0.875666655169E+03   -0.94043E-04   -0.28220E-03 24968   0.540E-01    0.103E-01
DAV:  10    -0.875666355634E+03    0.29954E-03   -0.40769E-04 24048   0.412E-01    0.434E-02
DAV:  11    -0.875666152300E+03    0.20333E-03   -0.31926E-04 18752   0.274E-01    0.217E-02
DAV:  12    -0.875666101367E+03    0.50932E-04   -0.92616E-05 16152   0.119E-01    0.144E-02
DAV:  13    -0.875666094243E+03    0.71244E-05   -0.12413E-05 10368   0.790E-02
   1 F= -.87566609E+03 E0= -.87564030E+03  d E =-.515844E-01
```

This is critic2's table, with the atoms in order of atomic number. Volumes are in bohr³, each of 0.14818 Å³. The last column has the valence electrons in each basin, and the columns cp, ncp and mult, which label the sites, aren't used. Nor are Pop and Lap, the sums of the whole density and its Laplacian, which the cusps spoil.

```
* Integrated atomic properties
# Integrable properties 1 to 4
# Id   cp   ncp   Name  Z   mult     Volume            Pop             Lap          electrons
  1    1    1      C    6   --   2.13843015E+01  3.67771936E+00 -1.62158910E-01  1.67060432E+00
  2    2    2      C    6   --   2.13300363E+01  3.68058988E+00 -7.19196738E-02  1.68908659E+00
  3    3    3      C    6   --   2.09853276E+01  3.66308752E+00 -4.08272593E-02  1.67222642E+00
  4    4    4      C    6   --   2.21873044E+01  3.69972284E+00 -2.03830556E-03  1.68077605E+00
  5    5    5      O    8   --   1.08820890E+02  9.31203107E+00 -1.08685558E+00  7.29912880E+00
  6    6    6      O    8   --   9.02485033E+01  9.25536782E+00  1.78062580E-01  7.27842891E+00
  7    7    7      O    8   --   1.06764350E+02  9.29346945E+00 -1.84871673E-01  7.28627858E+00
  8    8    8      O    8   --   9.99127595E+01  9.30305655E+00 -1.64507613E-01  7.29170762E+00
  9    9    9      O    8   --   1.00929042E+02  9.30099044E+00 -3.47693823E-01  7.29498310E+00
  10   10   10     O    8   --   9.51332091E+01  9.26642186E+00  2.66247721E-02  7.28398507E+00
  11   11   11     O    8   --   9.78150945E+01  9.35178994E+00 -6.73946654E-01  7.31569610E+00
  12   12   12     O    8   --   1.07343088E+02  9.28923276E+00  2.03928621E-01  7.32120081E+00
  13   13   13     O    8   --   8.79595158E+01  9.24558402E+00  6.70961211E-01  7.24881070E+00
  14   14   14     O    8   --   9.26887957E+01  9.20410436E+00 -1.62603038E-01  7.25527225E+00
  15   15   15     O    8   --   1.10607101E+02  9.31159940E+00 -4.20051960E-02  7.29698124E+00
  16   16   16     O    8   --   9.99602594E+01  9.31112772E+00 -2.37770773E-01  7.29437966E+00
  17   17   17     O    8   --   9.71596485E+01  9.30178184E+00 -1.65241103E-01  7.30172282E+00
  18   18   18     O    8   --   1.17719836E+02  9.33591928E+00 -1.30201027E-01  7.29541136E+00
  19   19   19     O    8   --   9.68200798E+01  9.23927397E+00 -4.32374757E-02  7.26030737E+00
  20   20   20     O    8   --   9.31669299E+01  9.27141611E+00 -7.57191922E-01  7.32305542E+00
  21   21   21     Sn   50  --   2.12958410E+02  4.96506894E+01 -1.67674364E+00  1.40100763E+01
  22   22   22     Sn   50  --   1.76389158E+02  4.71314627E+01  7.41502769E-01  1.26211057E+01
  23   23   23     Sn   50  --   1.73442800E+02  4.75971920E+01  3.45545082E-01  1.26563737E+01
  24   24   24     Sn   50  --   1.62697665E+02  4.68778658E+01 -1.06182522E+00  1.26125831E+01
  25   25   25     Sn   50  --   1.70797711E+02  4.72043068E+01  5.01104570E-01  1.26298467E+01
  26   26   26     Sn   50  --   2.04878938E+02  5.27708481E+01 -4.70780059E-01  1.40233731E+01
  27   27   27     Sn   50  --   1.85484952E+02  4.83282814E+01 -1.22074002E+00  1.40774429E+01
  28   28   28     Sn   50  --   1.80878456E+02  4.83165702E+01  1.50987697E-01  1.40821107E+01
  29   29   29     Sn   50  --   1.84012658E+02  4.85543332E+01  2.63373255E-01  1.41040063E+01
  30   30   30     Sn   50  --   2.06760534E+02  5.38085420E+01 -3.00423487E-01  1.40355669E+01
  31   31   31     Sn   50  --   1.51381588E+02  4.74294720E+01  5.70915328E-01  1.25636696E+01
  32   32   32     Sn   50  --   1.75164055E+02  4.70415536E+01 -4.51316959E-01  1.26010536E+01
  33   33   33     Sn   50  --   1.58022749E+02  4.70893638E+01  1.44727317E+00  1.25994543E+01
  34   34   34     Sn   50  --   1.82705143E+02  4.70155782E+01  9.25891587E-01  1.26109049E+01
  35   35   35     Sn   50  --   1.86899395E+02  4.84072291E+01 -1.97229621E-01  1.41064220E+01
  36   36   36     Sn   50  --   2.02454702E+02  4.80943223E+01  2.10777815E+00  1.39803437E+01
  37   37   37     Sn   50  --   1.92743683E+02  4.79201197E+01 -8.04200485E-02  1.40659592E+01
  38   38   38     Sn   50  --   1.96681290E+02  4.86867619E+01  1.00683442E+00  1.40473158E+01
  39   39   39     Sn   50  --   1.96057315E+02  4.80658086E+01  6.82483904E-01  1.40603447E+01
  40   40   40     Sn   50  --   1.94628455E+02  4.84381089E+01  5.68607046E-01  1.40639561E+01
  41   41   41     Pb   82  --   2.20217280E+02  7.93397700E+01 -2.93251057E-01  1.58271865E+01
  42   42   42     Pb   82  --   2.40169107E+02  7.74086704E+01  4.87237974E-01  1.58777388E+01
  43   43   43     Pb   82  --   2.20654444E+02  7.49112509E+01 -2.08705891E+00  1.58014328E+01
  44   44   44     Pb   82  --   1.99315003E+02  8.54173361E+01  1.23374691E+00  1.55816918E+01
------------------------------------------------------------------------------------------------
  Sum                            6.26433156E+03  1.44881972E+03  9.57034452E-12  4.56000002E+02
```

critic2 took 15.4 s, reading the grids included, with 16 threads (AMD EPYC).

The basins hold 456.000 of the cell's 456 valence electrons, and fill 928.28 of its 928.28 Å³. An atom's charge is the valence count that the calculation gives it, less the electrons N in its basin. Its radius is that of a sphere of the basin's volume.

| Site | Atoms | Fractional position | Valence | N | Charge (e) | Volume (Å³) | Radius (Å) |
| --- | --- | --- | --- | --- | --- | --- | --- |
| Sn1 | 1 | 0.427 0.718 0.649 | 14 | 14.010 | -0.010 | 31.56 | 1.96 |
| Sn2 | 1 | 0.788 0.167 0.147 | 14 | 12.621 | +1.379 | 26.14 | 1.84 |
| Sn3 | 1 | 0.322 0.124 0.167 | 14 | 12.656 | +1.344 | 25.70 | 1.83 |
| Sn4 | 1 | 0.031 0.544 0.857 | 14 | 12.613 | +1.387 | 24.11 | 1.79 |
| Sn5 | 1 | 0.566 0.573 0.864 | 14 | 12.630 | +1.370 | 25.31 | 1.82 |
| Sn6 | 1 | 0.124 0.376 0.365 | 14 | 14.023 | -0.023 | 30.36 | 1.94 |
| Sn7 | 1 | 0.673 0.930 0.568 | 14 | 14.077 | -0.077 | 27.49 | 1.87 |
| Sn8 | 1 | 0.396 0.159 0.456 | 14 | 14.082 | -0.082 | 26.80 | 1.86 |
| Sn9 | 1 | 0.160 0.949 0.567 | 14 | 14.104 | -0.104 | 27.27 | 1.87 |
| Sn10 | 1 | 0.609 0.399 0.371 | 14 | 14.036 | -0.036 | 30.64 | 1.94 |
| Sn11 | 1 | 0.017 0.580 0.166 | 14 | 12.564 | +1.436 | 22.43 | 1.75 |
| Sn12 | 1 | 0.563 0.498 0.135 | 14 | 12.601 | +1.399 | 25.96 | 1.84 |
| Sn13 | 1 | 0.768 0.941 0.868 | 14 | 12.600 | +1.400 | 23.42 | 1.77 |
| Sn14 | 1 | 0.249 0.031 0.878 | 14 | 12.611 | +1.389 | 27.07 | 1.86 |
| Sn15 | 1 | 0.880 0.172 0.454 | 14 | 14.106 | -0.106 | 27.70 | 1.88 |
| Sn16 | 1 | 0.952 0.703 0.646 | 14 | 13.980 | +0.020 | 30.00 | 1.93 |
| Sn17 | 1 | 0.895 0.655 0.433 | 14 | 14.066 | -0.066 | 28.56 | 1.90 |
| Sn18 | 1 | 0.371 0.667 0.436 | 14 | 14.047 | -0.047 | 29.15 | 1.91 |
| Sn19 | 1 | 0.670 0.439 0.585 | 14 | 14.060 | -0.060 | 29.05 | 1.91 |
| Sn20 | 1 | 0.175 0.423 0.581 | 14 | 14.064 | -0.064 | 28.84 | 1.90 |
| Pb1 | 1 | 0.102 0.913 0.343 | 16 | 15.827 | +0.173 | 32.63 | 1.98 |
| Pb2 | 1 | 0.618 0.894 0.345 | 16 | 15.878 | +0.122 | 35.59 | 2.04 |
| Pb3 | 1 | 0.453 0.195 0.679 | 16 | 15.801 | +0.199 | 32.70 | 1.98 |
| Pb4 | 1 | 0.940 0.185 0.689 | 16 | 15.582 | +0.418 | 29.54 | 1.92 |
| C1 | 1 | 0.714 0.315 0.949 | 4 | 1.671 | +2.329 | 3.17 | 0.91 |
| C2 | 1 | 0.742 0.789 0.039 | 4 | 1.689 | +2.311 | 3.16 | 0.91 |
| C3 | 1 | 0.221 0.826 0.020 | 4 | 1.672 | +2.328 | 3.11 | 0.91 |
| C4 | 1 | 0.135 0.352 0.019 | 4 | 1.681 | +2.319 | 3.29 | 0.92 |
| O1 | 1 | 0.997 0.017 0.841 | 6 | 7.299 | -1.299 | 16.13 | 1.57 |
| O2 | 1 | 0.625 0.431 0.989 | 6 | 7.278 | -1.278 | 13.37 | 1.47 |
| O3 | 1 | 0.591 0.767 0.993 | 6 | 7.286 | -1.286 | 15.82 | 1.56 |
| O4 | 1 | 0.190 0.757 0.933 | 6 | 7.292 | -1.292 | 14.81 | 1.52 |
| O5 | 1 | 0.784 0.712 0.112 | 6 | 7.295 | -1.295 | 14.96 | 1.53 |
| O6 | 1 | 0.775 0.197 0.992 | 6 | 7.284 | -1.284 | 14.10 | 1.50 |
| O7 | 1 | 0.807 0.667 0.860 | 6 | 7.316 | -1.316 | 14.49 | 1.51 |
| O8 | 1 | 0.529 0.229 0.125 | 6 | 7.321 | -1.321 | 15.91 | 1.56 |
| O9 | 1 | 0.031 0.474 0.008 | 6 | 7.249 | -1.249 | 13.03 | 1.46 |
| O10 | 1 | 0.255 0.987 0.026 | 6 | 7.255 | -1.255 | 13.74 | 1.49 |
| O11 | 1 | 0.213 0.293 0.954 | 6 | 7.297 | -1.297 | 16.39 | 1.58 |
| O12 | 1 | 0.734 0.327 0.864 | 6 | 7.294 | -1.294 | 14.81 | 1.52 |
| O13 | 1 | 0.152 0.306 0.103 | 6 | 7.302 | -1.302 | 14.40 | 1.51 |
| O14 | 1 | 0.225 0.761 0.093 | 6 | 7.295 | -1.295 | 17.44 | 1.61 |
| O15 | 1 | 0.850 0.886 0.016 | 6 | 7.260 | -1.260 | 14.35 | 1.51 |
| O16 | 1 | 0.813 0.421 0.170 | 6 | 7.323 | -1.323 | 13.81 | 1.49 |

For an error bar the charges were found again in r²SCAN with lighter settings: 500 eV, a 3×3×2 mesh, a grid of 96×100×180 points and no rVV10.

```
* Integrated atomic properties
# Integrable properties 1 to 4
# Id   cp   ncp   Name  Z   mult     Volume            Pop             Lap          electrons
  1    1    1      C    6   --   2.15190717E+01  3.65191518E+00  1.68684650E-01  1.68050602E+00
  2    2    2      C    6   --   2.14605768E+01  3.74129253E+00  1.41206715E-01  1.69857550E+00
  3    3    3      C    6   --   2.10726930E+01  3.66172737E+00 -4.36505182E-01  1.68092284E+00
  4    4    4      C    6   --   2.22445729E+01  3.69823507E+00  2.94163543E-02  1.69186859E+00
  5    5    5      O    8   --   1.08624689E+02  9.23209364E+00  1.46998674E+01  7.29942840E+00
  6    6    6      O    8   --   9.02515742E+01  9.68331136E+00 -4.06268978E-01  7.27562752E+00
  7    7    7      O    8   --   1.06565482E+02  9.24849923E+00 -4.90167793E-01  7.28203247E+00
  8    8    8      O    8   --   9.98056557E+01  9.31244594E+00 -2.19145465E+00  7.28838334E+00
  9    9    9      O    8   --   1.01075790E+02  9.40231794E+00 -1.39119793E-01  7.29335361E+00
  10   10   10     O    8   --   9.53123091E+01  9.20507729E+00 -9.42104366E-02  7.28145131E+00
  11   11   11     O    8   --   9.76087717E+01  9.24824370E+00  8.37232218E-01  7.31552869E+00
  12   12   12     O    8   --   1.06965670E+02  9.29703481E+00 -5.83918108E-02  7.31940705E+00
  13   13   13     O    8   --   8.79999249E+01  9.21881723E+00 -2.11783827E-01  7.24580380E+00
  14   14   14     O    8   --   9.28477751E+01  9.15477276E+00  2.42518306E+01  7.25252839E+00
  15   15   15     O    8   --   1.10666720E+02  9.20394438E+00  1.13384910E+00  7.29174244E+00
  16   16   16     O    8   --   1.00148433E+02  9.19212070E+00  3.43135424E-01  7.29161739E+00
  17   17   17     O    8   --   9.70939109E+01  9.19456188E+00 -8.56213642E-02  7.29870464E+00
  18   18   18     O    8   --   1.17856568E+02  9.25962360E+00  4.27749665E-01  7.29408363E+00
  19   19   19     O    8   --   9.68488807E+01  9.19099562E+00 -4.58978147E-01  7.25771681E+00
  20   20   20     O    8   --   9.30780784E+01  9.34554885E+00  2.04784188E-01  7.32347044E+00
  21   21   21     Sn   50  --   2.13183860E+02  5.70439828E+01  7.77692195E-01  1.40176270E+01
  22   22   22     Sn   50  --   1.76459227E+02  4.56341294E+01 -7.16640979E-01  1.26196704E+01
  23   23   23     Sn   50  --   1.73266330E+02  4.80740292E+01 -1.16778607E+00  1.26520240E+01
  24   24   24     Sn   50  --   1.62801757E+02  4.65836530E+01 -3.42028966E-01  1.26124564E+01
  25   25   25     Sn   50  --   1.70710942E+02  4.58257102E+01 -8.35917373E-01  1.26293102E+01
  26   26   26     Sn   50  --   2.04925488E+02  4.79154538E+01  3.46891948E-01  1.40240931E+01
  27   27   27     Sn   50  --   1.85263263E+02  4.81625790E+01  9.18848123E-01  1.40708971E+01
  28   28   28     Sn   50  --   1.80841565E+02  7.54855117E+01  2.83210116E+00  1.40818058E+01
  29   29   29     Sn   50  --   1.83742550E+02  4.92019818E+01 -2.89317055E+00  1.40958762E+01
  30   30   30     Sn   50  --   2.06841282E+02  4.85678660E+01 -2.06426894E+00  1.40399407E+01
  31   31   31     Sn   50  --   1.51473657E+02  4.81634655E+01 -2.59491201E-02  1.25638483E+01
  32   32   32     Sn   50  --   1.74974976E+02  4.87209555E+01  1.86495069E+00  1.25987914E+01
  33   33   33     Sn   50  --   1.58071999E+02  4.78225905E+01 -3.04204230E-01  1.25989729E+01
  34   34   34     Sn   50  --   1.82644345E+02  1.10073651E+02 -3.60569231E+01  1.26092973E+01
  35   35   35     Sn   50  --   1.86920219E+02  4.76336689E+01 -2.53438025E+00  1.41083058E+01
  36   36   36     Sn   50  --   2.02641263E+02  4.78506976E+01 -7.50490866E-01  1.39841556E+01
  37   37   37     Sn   50  --   1.92794566E+02  4.87715705E+01  7.28896661E-01  1.40655982E+01
  38   38   38     Sn   50  --   1.96635228E+02  4.72355187E+01  1.29834185E+00  1.40465720E+01
  39   39   39     Sn   50  --   1.95945029E+02  4.83424070E+01  3.07433772E-01  1.40559629E+01
  40   40   40     Sn   50  --   1.94357010E+02  4.80321900E+01  3.09240487E-01  1.40570220E+01
  41   41   41     Pb   82  --   2.20358397E+02  7.59423468E+01  3.62696039E+00  1.58303342E+01
  42   42   42     Pb   82  --   2.40013712E+02  7.66780427E+01 -1.34518455E+00  1.58774122E+01
  43   43   43     Pb   82  --   2.20660861E+02  7.46250280E+01 -1.37111715E+00  1.58055243E+01
  44   44   44     Pb   82  --   1.99756889E+02  7.56910201E+01 -2.68549417E-01  1.55917501E+01
------------------------------------------------------------------------------------------------
  Sum                            6.26433156E+03  1.52122063E+03  2.37128095E-11  4.56000001E+02
```

critic2 took 5.2 s, reading the grids included, with 16 threads (Intel(R) Xeon(R) Processor).

The error bar is the size of the change in each element's mean. It covers the settings, but neither the functional nor the choice of how to divide space.

| Element | First run (e) | Lighter settings (e) | ± |
| --- | --- | --- | --- |
| Sn | +0.522 | +0.523 | 0.001 |
| Pb | +0.228 | +0.224 | 0.004 |
| C | +2.322 | +2.312 | 0.010 |
| O | -1.290 | -1.288 | 0.002 |

Hirshfeld's rule divides space otherwise. It shares the density at each point among the atoms in proportion to their free, neutral densities, and usually gives smaller charges. Here it was applied to the smooth valence density of the first run.

```
* Integrated atomic properties
# Integrable properties 1 to 4
# Id   cp   ncp   Name  Z   mult     Volume            Pop             Lap          electrons
  1    1    1      C    6   --   6.47605388E+01  5.77163397E+00  3.50889599E+00  3.77749509E+00
  2    2    2      C    6   --   6.57896370E+01  5.76760198E+00  3.50840161E+00  3.78907111E+00
  3    3    3      C    6   --   6.92266538E+01  5.75523816E+00  3.57086573E+00  3.77753529E+00
  4    4    4      C    6   --   6.58860818E+01  5.77743932E+00  3.48583312E+00  3.77142087E+00
  5    5    5      O    8   --   6.36482174E+01  8.41279839E+00 -2.29498485E+00  6.39323683E+00
  6    6    6      O    8   --   5.72750288E+01  8.18899430E+00 -2.48053332E+00  6.20554047E+00
  7    7    7      O    8   --   6.76866341E+01  8.26953050E+00 -2.24974169E+00  6.25661336E+00
  8    8    8      O    8   --   6.23096393E+01  8.24588058E+00 -2.42585972E+00  6.22850676E+00
  9    9    9      O    8   --   6.27918048E+01  8.24221982E+00 -2.40147828E+00  6.23020069E+00
  10   10   10     O    8   --   6.07174500E+01  8.19958309E+00 -2.36632309E+00  6.21090207E+00
  11   11   11     O    8   --   5.78308419E+01  8.40763833E+00 -2.46748697E+00  6.36518302E+00
  12   12   12     O    8   --   6.17022332E+01  8.34475010E+00 -2.43126605E+00  6.37045573E+00
  13   13   13     O    8   --   5.77013063E+01  8.20868936E+00 -2.39747947E+00  6.20612741E+00
  14   14   14     O    8   --   5.86717348E+01  8.15884915E+00 -2.47700295E+00  6.20328275E+00
  15   15   15     O    8   --   6.93272406E+01  8.25569951E+00 -2.25982953E+00  6.23491507E+00
  16   16   16     O    8   --   6.48801321E+01  8.26500377E+00 -2.26813390E+00  6.24270040E+00
  17   17   17     O    8   --   6.06064064E+01  8.22838702E+00 -2.44208788E+00  6.22229489E+00
  18   18   18     O    8   --   7.51918440E+01  8.30341126E+00 -2.07083276E+00  6.25682541E+00
  19   19   19     O    8   --   6.41746530E+01  8.21346421E+00 -2.22732489E+00  6.22852160E+00
  20   20   20     O    8   --   5.64203230E+01  8.31535219E+00 -2.49404898E+00  6.36002676E+00
  21   21   21     Sn   50  --   2.11888170E+02  4.96603438E+01  2.61708783E-02  1.40196704E+01
  22   22   22     Sn   50  --   2.24633668E+02  4.81097987E+01  2.76751574E+00  1.36053829E+01
  23   23   23     Sn   50  --   2.29021933E+02  4.85261093E+01  2.60822894E+00  1.35910998E+01
  24   24   24     Sn   50  --   2.16191820E+02  4.78389041E+01  2.80747506E+00  1.35790160E+01
  25   25   25     Sn   50  --   2.18527050E+02  4.81760001E+01  2.74786665E+00  1.36073835E+01
  26   26   26     Sn   50  --   2.03105045E+02  5.27681166E+01  6.77996728E-02  1.40205392E+01
  27   27   27     Sn   50  --   1.82754295E+02  4.82755078E+01  7.01226218E-02  1.40232396E+01
  28   28   28     Sn   50  --   1.79332301E+02  4.82639513E+01  5.99905121E-02  1.40281460E+01
  29   29   29     Sn   50  --   1.80846111E+02  4.84844128E+01  5.79315019E-02  1.40326359E+01
  30   30   30     Sn   50  --   2.03429014E+02  5.37938422E+01  5.26669464E-02  1.40208003E+01
  31   31   31     Sn   50  --   2.07924007E+02  4.84351197E+01  2.99656548E+00  1.35745521E+01
  32   32   32     Sn   50  --   2.22821175E+02  4.80402890E+01  2.91515295E+00  1.36052668E+01
  33   33   33     Sn   50  --   2.08222934E+02  4.81153567E+01  2.99699509E+00  1.36316385E+01
  34   34   34     Sn   50  --   2.35998213E+02  4.79929771E+01  2.84068484E+00  1.35947170E+01
  35   35   35     Sn   50  --   1.83262432E+02  4.83342693E+01  4.32448836E-02  1.40322835E+01
  36   36   36     Sn   50  --   2.01991871E+02  4.81174382E+01  1.10711072E-01  1.40033778E+01
  37   37   37     Sn   50  --   1.88677851E+02  4.78734741E+01  5.39289137E-02  1.40184142E+01
  38   38   38     Sn   50  --   1.93847444E+02  4.86553505E+01  4.48903097E-02  1.40150937E+01
  39   39   39     Sn   50  --   1.91116966E+02  4.80185716E+01  4.60438480E-02  1.40123833E+01
  40   40   40     Sn   50  --   1.91597026E+02  4.83930241E+01  2.95172661E-02  1.40181862E+01
  41   41   41     Pb   82  --   2.30245604E+02  7.94426435E+01 -3.59932356E-02  1.59325074E+01
  42   42   42     Pb   82  --   2.43686043E+02  7.74691963E+01 -6.32653508E-02  1.59405433E+01
  43   43   43     Pb   82  --   2.31085326E+02  7.50312149E+01  3.71084785E-02  1.59237898E+01
  44   44   44     Pb   82  --   2.17526860E+02  8.56716467E+01  3.99064814E-01  1.58384797E+01
------------------------------------------------------------------------------------------------
  Sum                            6.26433156E+03  1.44881972E+03 -1.41647583E-10  4.56000002E+02
```

critic2 took 25.0 s, reading the grids included, with 16 threads (AMD EPYC).

| Element | Valence | Mean N | Hirshfeld charge (e) | Bader charge (e) |
| --- | --- | --- | --- | --- |
| Sn | 14 | 13.852 | +0.148 | +0.522 |
| Pb | 16 | 15.909 | +0.091 | +0.228 |
| C | 4 | 3.779 | +0.221 | +2.322 |
| O | 6 | 6.263 | -0.263 | -1.290 |

The nominal charges are oxidation states that were assumed with the composition, and not calculated, so they need not be this structure's. Against them the mean Bader charges are Sn +0.52 for +2 (26%), Pb +0.23 for +2 (11%), C +2.32 for -4 (the opposite sign) and O -1.29 for -2 (65%).

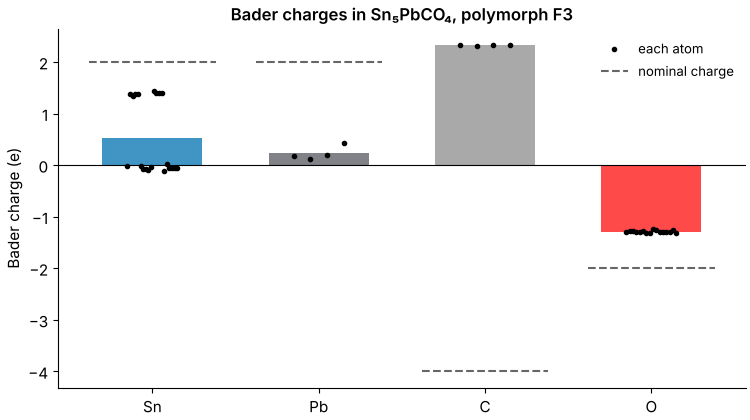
Ordering F3-1 (P1). The Bader charge of each atom (dots) and each element's mean (bars), with the assumed nominal charges (dashed).

Neighbours are pairs with no third atom in the sphere that they span, and within 1.2 times either atom's nearest distance, with each distance scaled by the two covalent radii. A contact with under a fifth of the density of the densest one between the same elements is left out, as is one whose line dips twice. Along each pair's straight line the density of all electrons was interpolated, and its least value found. That lies close to the bond critical point of an unbent bond. It is low where closed shells touch, and higher where electrons are shared. Its place divides the distance into two radii.

| Pair | Distance (Å) | In the cell | Least density (e/Å³) | First radius (Å) | Second radius (Å) |
| --- | --- | --- | --- | --- | --- |
| C3–O14 | 1.229 | 1 | 2.770 | 0.41 | 0.82 |
| C4–O11 | 1.256 | 1 | 2.595 | 0.41 | 0.84 |
| C1–O12 | 1.271 | 1 | 2.539 | 0.42 | 0.85 |
| C1–O6 | 1.275 | 1 | 2.479 | 0.42 | 0.85 |
| C2–O15 | 1.280 | 1 | 2.471 | 0.42 | 0.86 |
| C2–O3 | 1.288 | 1 | 2.438 | 0.43 | 0.86 |
| C2–O5 | 1.296 | 1 | 2.356 | 0.43 | 0.87 |
| C4–O13 | 1.297 | 1 | 2.364 | 0.43 | 0.87 |
| C3–O4 | 1.302 | 1 | 2.332 | 0.43 | 0.87 |
| C1–O2 | 1.313 | 1 | 2.271 | 0.43 | 0.88 |
| C4–O9 | 1.314 | 1 | 2.296 | 0.45 | 0.87 |
| C3–O10 | 1.339 | 1 | 2.148 | 0.46 | 0.88 |
| Sn14–O1 | 1.997 | 1 | 0.769 | 1.02 | 0.98 |
| Sn13–O1 | 2.023 | 1 | 0.717 | 1.03 | 0.99 |
| Sn4–O7 | 2.050 | 1 | 0.686 | 1.05 | 1.00 |
| Sn3–O8 | 2.052 | 1 | 0.685 | 1.05 | 1.01 |
| Sn5–O7 | 2.079 | 1 | 0.646 | 1.06 | 1.02 |
| Sn2–O16 | 2.080 | 1 | 0.643 | 1.06 | 1.02 |
| Sn11–O16 | 2.097 | 1 | 0.618 | 1.07 | 1.03 |
| Sn12–O16 | 2.098 | 1 | 0.624 | 1.07 | 1.03 |
| Sn2–O8 | 2.111 | 1 | 0.598 | 1.08 | 1.03 |
| Sn3–O10 | 2.203 | 1 | 0.483 | 1.12 | 1.08 |
| Sn14–O10 | 2.204 | 1 | 0.485 | 1.12 | 1.08 |
| Sn12–O8 | 2.223 | 1 | 0.470 | 1.13 | 1.09 |
| Sn3–O13 | 2.227 | 1 | 0.447 | 1.14 | 1.09 |
| Sn4–O4 | 2.233 | 1 | 0.435 | 1.14 | 1.09 |
| Sn13–O15 | 2.241 | 1 | 0.454 | 1.12 | 1.12 |
| Sn11–O5 | 2.244 | 1 | 0.425 | 1.14 | 1.10 |
| Sn12–O2 | 2.244 | 1 | 0.423 | 1.14 | 1.10 |
| Sn5–O2 | 2.264 | 1 | 0.431 | 1.13 | 1.13 |
| Sn2–O6 | 2.268 | 1 | 0.407 | 1.16 | 1.11 |
| Sn13–O7 | 2.270 | 1 | 0.423 | 1.16 | 1.11 |
| Sn5–O3 | 2.286 | 1 | 0.393 | 1.17 | 1.12 |
| Sn4–O9 | 2.316 | 1 | 0.386 | 1.18 | 1.13 |
| Sn14–O11 | 2.334 | 1 | 0.336 | 1.19 | 1.14 |
| Sn11–O9 | 2.364 | 1 | 0.347 | 1.21 | 1.16 |
| Sn5–O12 | 2.435 | 1 | 0.303 | 1.22 | 1.22 |
| Pb4–O1 | 2.725 | 1 | 0.195 | 1.44 | 1.28 |
| Sn16–Sn17 | 3.020 | 1 | 0.252 | 1.48 | 1.54 |
| Sn1–Sn18 | 3.029 | 1 | 0.247 | 1.48 | 1.54 |
| Sn10–Sn19 | 3.035 | 1 | 0.244 | 1.49 | 1.55 |
| Sn16–Sn9 | 3.041 | 1 | 0.237 | 1.52 | 1.52 |
| Sn16–Sn20 | 3.054 | 1 | 0.234 | 1.50 | 1.56 |
| Sn10–Sn17 | 3.056 | 1 | 0.236 | 1.53 | 1.53 |
| Sn1–Sn7 | 3.059 | 1 | 0.233 | 1.50 | 1.56 |
| Sn10–Sn18 | 3.059 | 1 | 0.233 | 1.53 | 1.53 |
| Sn20–Sn6 | 3.061 | 1 | 0.234 | 1.56 | 1.50 |
| Sn1–Sn9 | 3.065 | 1 | 0.229 | 1.53 | 1.53 |
| Sn6–Sn8 | 3.066 | 1 | 0.231 | 1.50 | 1.56 |
| Sn10–Sn15 | 3.067 | 1 | 0.227 | 1.50 | 1.56 |
| Sn16–Sn19 | 3.069 | 1 | 0.230 | 1.53 | 1.53 |
| Sn10–Sn8 | 3.072 | 1 | 0.226 | 1.51 | 1.57 |
| Sn18–Sn6 | 3.073 | 1 | 0.227 | 1.54 | 1.54 |
| Sn15–Sn6 | 3.078 | 1 | 0.225 | 1.54 | 1.54 |
| Sn16–Sn7 | 3.085 | 1 | 0.223 | 1.54 | 1.54 |
| Sn17–Sn6 | 3.090 | 1 | 0.225 | 1.54 | 1.54 |
| Sn1–Sn20 | 3.114 | 1 | 0.215 | 1.56 | 1.56 |
| Sn1–Sn19 | 3.144 | 1 | 0.206 | 1.57 | 1.57 |
| Sn8–Sn9 | 3.255 | 1 | 0.178 | 1.63 | 1.63 |
| Sn15–Sn9 | 3.275 | 1 | 0.173 | 1.64 | 1.64 |
| Sn7–Sn8 | 3.285 | 1 | 0.169 | 1.64 | 1.64 |
| Sn15–Sn20 | 3.297 | 1 | 0.168 | 1.65 | 1.65 |
| Sn20–Sn8 | 3.316 | 1 | 0.163 | 1.66 | 1.66 |
| Sn15–Sn7 | 3.317 | 1 | 0.163 | 1.66 | 1.66 |
| Sn15–Sn19 | 3.333 | 1 | 0.161 | 1.67 | 1.67 |
| Sn19–Sn8 | 3.356 | 1 | 0.155 | 1.68 | 1.68 |
| Sn18–Sn9 | 3.416 | 1 | 0.143 | 1.71 | 1.71 |
| Sn17–Sn9 | 3.421 | 1 | 0.143 | 1.71 | 1.71 |
| Sn18–Sn7 | 3.422 | 1 | 0.142 | 1.71 | 1.71 |
| Sn16–Sn4 | 3.447 | 1 | 0.121 | 1.76 | 1.69 |
| Sn17–Sn7 | 3.471 | 1 | 0.134 | 1.74 | 1.74 |
| Sn1–Sn5 | 3.492 | 1 | 0.118 | 1.75 | 1.75 |
| Sn11–Sn6 | 3.508 | 1 | 0.107 | 1.72 | 1.79 |
| Sn10–Sn12 | 3.578 | 1 | 0.092 | 1.86 | 1.72 |
| Sn18–Sn20 | 3.584 | 1 | 0.119 | 1.79 | 1.79 |
| Sn17–Sn20 | 3.586 | 1 | 0.118 | 1.79 | 1.79 |
| Sn7–Pb4 | 3.154 | 1 | 0.211 | 1.58 | 1.58 |
| Sn8–Pb3 | 3.163 | 1 | 0.201 | 1.58 | 1.58 |
| Sn7–Pb2 | 3.165 | 1 | 0.204 | 1.58 | 1.58 |
| Sn9–Pb4 | 3.165 | 1 | 0.205 | 1.58 | 1.58 |
| Sn9–Pb1 | 3.184 | 1 | 0.196 | 1.59 | 1.59 |
| Sn17–Pb1 | 3.189 | 1 | 0.197 | 1.59 | 1.59 |
| Sn17–Pb2 | 3.190 | 1 | 0.198 | 1.59 | 1.59 |
| Sn19–Pb3 | 3.191 | 1 | 0.198 | 1.60 | 1.60 |
| Sn9–Pb3 | 3.192 | 1 | 0.193 | 1.60 | 1.60 |
| Sn15–Pb2 | 3.195 | 1 | 0.194 | 1.60 | 1.60 |
| Sn20–Pb3 | 3.197 | 1 | 0.195 | 1.60 | 1.60 |
| Sn15–Pb1 | 3.203 | 1 | 0.191 | 1.60 | 1.60 |
| Sn8–Pb1 | 3.208 | 1 | 0.190 | 1.60 | 1.60 |
| Sn7–Pb3 | 3.216 | 1 | 0.187 | 1.61 | 1.61 |
| Sn18–Pb2 | 3.216 | 1 | 0.191 | 1.61 | 1.61 |
| Sn18–Pb1 | 3.218 | 1 | 0.190 | 1.61 | 1.61 |
| Sn8–Pb2 | 3.230 | 1 | 0.183 | 1.61 | 1.61 |
| Sn19–Pb4 | 3.335 | 1 | 0.155 | 1.67 | 1.67 |
| Sn15–Pb4 | 3.346 | 1 | 0.147 | 1.71 | 1.64 |
| Sn20–Pb4 | 3.374 | 1 | 0.145 | 1.69 | 1.69 |
| Sn11–Pb1 | 3.499 | 1 | 0.116 | 1.75 | 1.75 |
| Sn4–Pb4 | 3.588 | 1 | 0.100 | 1.79 | 1.79 |
| Sn6–Pb1 | 3.785 | 1 | 0.085 | 1.89 | 1.89 |
| Pb3–Pb4 | 3.850 | 1 | 0.075 | 1.93 | 1.93 |
| Pb1–Pb2 | 3.854 | 1 | 0.077 | 1.93 | 1.93 |

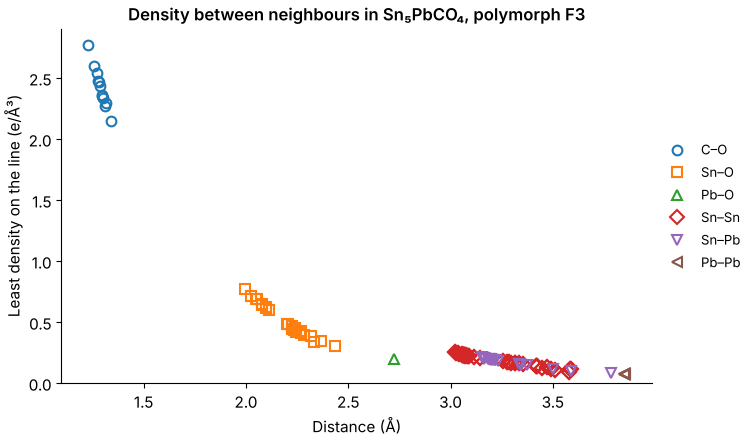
Ordering F3-1 (P1). The least electron density on the straight line between each pair of neighbours, against their distance.

This is the density in e/Å³ along the densest contact of each pair of elements, against the share of the way from the first atom to the second.

| Share | C–O, 1.23 Å | Sn–O, 2.00 Å | Pb–O, 2.73 Å | Sn–Sn, 3.02 Å | Sn–Pb, 3.15 Å | Pb–Pb, 3.85 Å |
| --- | --- | --- | --- | --- | --- | --- |
| 0.15 | 16.3 | 34.5 | 24.4 | 16.8 | 14.8 | 8.51 |
| 0.20 | 6.01 | 22.5 | 10.5 | 5.9 | 4.83 | 2.48 |
| 0.25 | 3.4 | 12.6 | 4.37 | 1.97 | 1.6 | 0.861 |
| 0.30 | 2.83 | 6.12 | 1.88 | 0.802 | 0.685 | 0.376 |
| 0.35 | 2.78 | 2.91 | 0.893 | 0.439 | 0.393 | 0.195 |
| 0.40 | 2.89 | 1.51 | 0.474 | 0.31 | 0.276 | 0.119 |
| 0.45 | 3.06 | 0.947 | 0.286 | 0.262 | 0.225 | 0.0864 |
| 0.50 | 3.3 | 0.775 | 0.207 | 0.253 | 0.211 | 0.077 |
| 0.55 | 3.63 | 0.814 | 0.2 | 0.271 | 0.231 | 0.0864 |
| 0.60 | 4.05 | 1.01 | 0.256 | 0.328 | 0.304 | 0.119 |
| 0.65 | 4.59 | 1.41 | 0.397 | 0.463 | 0.486 | 0.195 |
| 0.70 | 5.24 | 2.05 | 0.695 | 0.823 | 0.943 | 0.375 |
| 0.75 | 6.04 | 3.05 | 1.3 | 1.98 | 2.23 | 0.86 |
| 0.80 | 7.62 | 4.46 | 2.46 | 5.88 | 6.05 | 2.48 |
| 0.85 | 15.1 | 6.23 | 4.48 | 16.8 | 16.4 | 8.51 |

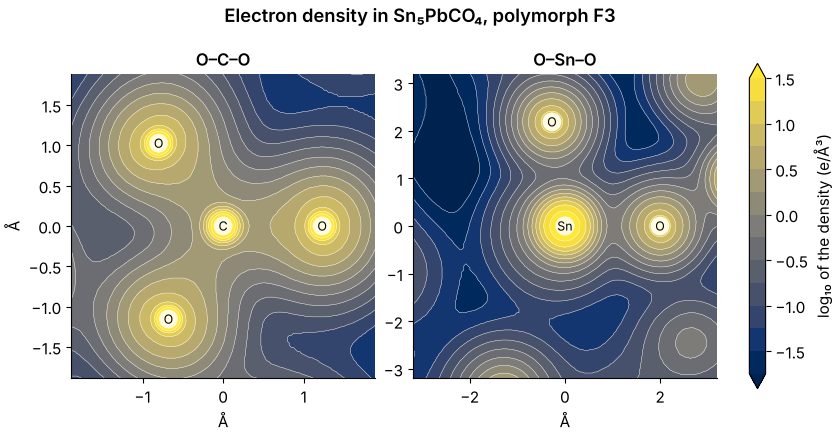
Ordering F3-1 (P1). The density of all electrons in planes through O–C–O and O–Sn–O, with contours a quarter of a decade apart. Atoms within 0.35 Å of a plane are labelled.

The electron localisation function, ELF, is near 1 where electrons pair, 0.5 in a uniform gas, and near 0 between closed shells. It was found from the smooth valence orbitals on a grid of 48×50×90 points, so it is only qualitative near a nucleus, and means nothing inside the cores. These are its values along the same lines.

| Share | C–O | Sn–O | Pb–O | Sn–Sn | Sn–Pb | Pb–Pb |
| --- | --- | --- | --- | --- | --- | --- |
| 0.25 | 0.48 | 0.03 | 0.19 | 0.24 | 0.30 | 0.43 |
| 0.30 | 0.68 | 0.09 | 0.32 | 0.31 | 0.37 | 0.39 |
| 0.35 | 0.81 | 0.17 | 0.41 | 0.30 | 0.37 | 0.32 |
| 0.40 | 0.86 | 0.23 | 0.36 | 0.34 | 0.42 | 0.25 |
| 0.45 | 0.87 | 0.26 | 0.21 | 0.45 | 0.46 | 0.17 |
| 0.50 | 0.87 | 0.30 | 0.12 | 0.54 | 0.41 | 0.14 |
| 0.55 | 0.84 | 0.42 | 0.13 | 0.51 | 0.35 | 0.16 |
| 0.60 | 0.81 | 0.60 | 0.28 | 0.41 | 0.33 | 0.25 |
| 0.65 | 0.74 | 0.76 | 0.57 | 0.36 | 0.39 | 0.32 |
| 0.70 | 0.64 | 0.82 | 0.77 | 0.35 | 0.41 | 0.39 |
| 0.75 | 0.51 | 0.80 | 0.85 | 0.26 | 0.29 | 0.43 |

| Pair | Mean ELF where the density is least |
| --- | --- |
| C–O | 0.78 |
| Sn–O | 0.23 |
| Pb–O | 0.11 |
| Sn–Sn | 0.42 |
| Sn–Pb | 0.34 |
| Pb–Pb | 0.14 |

Its maxima above 0.6 that lie over 0.45 Å from every nucleus mark bonding pairs, lone pairs, or the closed outer shell of an anion or a cation. One this close to a heavy atom can lie inside its core. In a void with almost no density the function is unreliable. Those over 0.5 Å beyond the nearest atom's covalent radius aren't listed. This is the highest beside each site.

| Nearest site | ELF | Fractional position | Distance (Å) | Next nearest | Its distance (Å) |
| --- | --- | --- | --- | --- | --- |
| O15 | 0.91 | 0.917 0.900 0.044 | 0.62 | C2 | 1.65 |
| O3 | 0.90 | 0.542 0.720 0.011 | 0.65 | C2 | 1.66 |
| O12 | 0.90 | 0.771 0.280 0.844 | 0.56 | C1 | 1.63 |
| O14 | 0.90 | 0.250 0.800 0.133 | 0.64 | C3 | 1.65 |
| O11 | 0.90 | 0.208 0.340 0.922 | 0.63 | C4 | 1.58 |
| O6 | 0.90 | 0.833 0.160 0.978 | 0.61 | C1 | 1.65 |
| O13 | 0.90 | 0.104 0.340 0.122 | 0.56 | C4 | 1.56 |
| O5 | 0.90 | 0.729 0.660 0.111 | 0.60 | C2 | 1.59 |
| O4 | 0.89 | 0.188 0.800 0.900 | 0.63 | C3 | 1.71 |
| O9 | 0.88 | 0.000 0.500 0.044 | 0.63 | C4 | 1.67 |
| O2 | 0.88 | 0.604 0.480 0.967 | 0.56 | C1 | 1.63 |
| C1 | 0.88 | 0.729 0.320 0.911 | 0.58 | O12 | 0.69 |
| C3 | 0.88 | 0.229 0.900 0.022 | 0.61 | O10 | 0.74 |
| O10 | 0.88 | 0.250 0.020 0.989 | 0.62 | Sn14 | 1.62 |
| C4 | 0.88 | 0.083 0.400 0.011 | 0.58 | O9 | 0.74 |
| C2 | 0.87 | 0.792 0.840 0.033 | 0.60 | O15 | 0.69 |
| O16 | 0.87 | 0.833 0.420 0.211 | 0.60 | Sn2 | 2.18 |
| O8 | 0.87 | 0.500 0.200 0.089 | 0.56 | Sn3 | 2.07 |
| O7 | 0.86 | 0.812 0.660 0.822 | 0.54 | Sn4 | 2.01 |
| O1 | 0.86 | 0.000 0.960 0.811 | 0.61 | Sn14 | 2.12 |
| Sn12 | 0.83 | 0.417 0.580 0.178 | 1.52 | O14 | 2.45 |
| Sn2 | 0.82 | 0.854 0.020 0.189 | 1.49 | O15 | 2.60 |
| Sn13 | 0.81 | 0.604 0.000 0.822 | 1.49 | O12 | 2.84 |
| Sn5 | 0.81 | 0.396 0.500 0.822 | 1.49 | O2 | 2.92 |
| Sn14 | 0.80 | 0.417 0.100 0.867 | 1.48 | O11 | 2.61 |
| Sn4 | 0.78 | 0.167 0.460 0.811 | 1.48 | O11 | 2.60 |
| Sn11 | 0.74 | 0.188 0.620 0.222 | 1.49 | O14 | 2.37 |
| Sn3 | 0.70 | 0.292 0.020 0.233 | 1.40 | Pb1 | 2.56 |
| Sn6 | 0.65 | 0.125 0.320 0.267 | 1.43 | O13 | 2.40 |
| Sn16 | 0.64 | 0.021 0.740 0.744 | 1.45 | Sn4 | 2.42 |
| Sn1 | 0.64 | 0.396 0.780 0.744 | 1.46 | Sn5 | 2.79 |
| Sn10 | 0.61 | 0.521 0.380 0.278 | 1.42 | O8 | 2.40 |

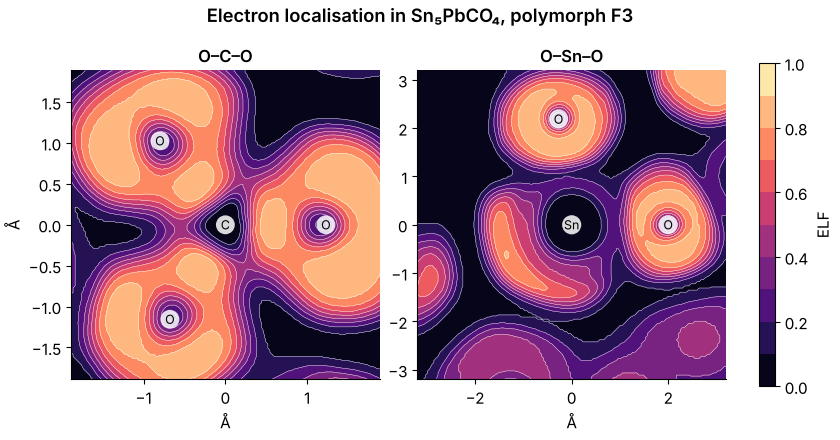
Ordering F3-1 (P1). The electron localisation function of the valence electrons in planes through O–C–O and O–Sn–O. Atoms within 0.35 Å of a plane are labelled, and values inside their cores mean nothing. Any specks or ragged edges where the density is low are numerical noise.

VASP averages an electron's electrostatic energy in the smooth density over a small sphere round each nucleus. Between atoms of one element, a lower energy tends to bind the core electrons more tightly. It isn't a core level, which also feels exchange and correlation, and the true shape of the atom's own shells inside its sphere. So calculated core levels can split by more or less. These are VASP's values in eV, with the atoms in order of atomic number.

```
 average (electrostatic) potential at core
       1-122.0504       2-121.7584       3-121.8769       4-122.2309       5-119.9071
       6-122.0183       7-121.1379       8-121.6840       9-121.5662      10-121.7282
      11-120.4112      12-120.4443      13-122.0644      14-122.0948      15-121.5590
      16-121.3620      17-121.9757      18-120.9959      19-121.3128      20-120.4788
      21 -81.8466      22 -82.2831      23 -82.5494      24 -82.5275      25 -82.4596
      26 -81.8488      27 -82.0107      28 -82.0212      29 -81.9962      30 -81.8477
      31 -82.4886      32 -82.2706      33 -81.9206      34 -82.2860      35 -81.9861
      36 -81.8486      37 -81.9492      38 -81.9642      39 -81.9700      40 -81.9728
      41 -57.3131      42 -57.3112      43 -57.3255      44 -57.4100
```

| Site | Energy at the core (eV) | Below the element's mean (eV) | Madelung potential of the Bader charges (V) | Of the nominal charges (V) |
| --- | --- | --- | --- | --- |
| Sn1 | -81.847 | -0.26 | +1.53 | +45.20 |
| Sn2 | -82.283 | +0.18 | -15.46 | -75.12 |
| Sn3 | -82.549 | +0.45 | -13.57 | -64.13 |
| Sn4 | -82.528 | +0.43 | -14.48 | -75.38 |
| Sn5 | -82.460 | +0.36 | -13.33 | -76.22 |
| Sn6 | -81.849 | -0.25 | +0.91 | +43.55 |
| Sn7 | -82.011 | -0.09 | +1.55 | +65.77 |
| Sn8 | -82.021 | -0.08 | +1.80 | +68.50 |
| Sn9 | -81.996 | -0.11 | +1.92 | +66.95 |
| Sn10 | -81.848 | -0.25 | +0.59 | +46.05 |
| Sn11 | -82.489 | +0.39 | -15.14 | -73.36 |
| Sn12 | -82.271 | +0.17 | -15.92 | -81.28 |
| Sn13 | -81.921 | -0.18 | -15.61 | -78.67 |
| Sn14 | -82.286 | +0.18 | -14.77 | -78.92 |
| Sn15 | -81.986 | -0.12 | +1.67 | +67.38 |
| Sn16 | -81.849 | -0.25 | +0.22 | +44.28 |
| Sn17 | -81.949 | -0.15 | +0.99 | +62.77 |
| Sn18 | -81.964 | -0.14 | +1.30 | +64.14 |
| Sn19 | -81.970 | -0.13 | +1.24 | +61.61 |
| Sn20 | -81.973 | -0.13 | +1.73 | +64.15 |
| Pb1 | -57.313 | -0.03 | +0.40 | +34.44 |
| Pb2 | -57.311 | -0.03 | +0.30 | +35.31 |
| Pb3 | -57.325 | -0.01 | +0.20 | +31.18 |
| Pb4 | -57.410 | +0.07 | -2.74 | +23.47 |
| C1 | -122.050 | +0.07 | -36.90 | -90.37 |
| C2 | -121.758 | -0.22 | -36.40 | -92.78 |
| C3 | -121.877 | -0.10 | -36.49 | -93.28 |
| C4 | -122.231 | +0.25 | -36.51 | -95.59 |
| O1 | -119.907 | -1.39 | +10.53 | -25.03 |
| O2 | -122.018 | +0.72 | +15.85 | -100.82 |
| O3 | -121.138 | -0.16 | +16.94 | -99.59 |
| O4 | -121.684 | +0.39 | +16.90 | -87.94 |
| O5 | -121.566 | +0.27 | +16.73 | -82.10 |
| O6 | -121.728 | +0.43 | +15.70 | -103.79 |
| O7 | -120.411 | -0.89 | +11.92 | -37.22 |
| O8 | -120.444 | -0.85 | +11.17 | -41.39 |
| O9 | -122.064 | +0.77 | +15.75 | -109.26 |
| O10 | -122.095 | +0.80 | +15.74 | -95.99 |
| O11 | -121.559 | +0.26 | +17.10 | -94.58 |
| O12 | -121.362 | +0.07 | +17.47 | -68.08 |
| O13 | -121.976 | +0.68 | +17.09 | -82.14 |
| O14 | -120.996 | -0.30 | +18.29 | -90.40 |
| O15 | -121.313 | +0.02 | +15.49 | -104.38 |
| O16 | -120.479 | -0.82 | +11.09 | -27.22 |

The Madelung potentials are Ewald sums over point charges at the other nuclei. A higher one binds electrons more tightly, but it leaves out the atom's own charge and the shapes of its neighbours, so it need not follow small shifts. Their energy, E = ½ Σ qV, is -9.32 eV per atom with the Bader charges and 50.36 with the nominal ones.

### Ordering F3-22 (P1)

The cell has 44 atoms, and these vectors in Å, which fix the axes x, y and z and all fractional coordinates: a₁ = (7.9410, 0.0000, 0.0000); a₂ = (-0.0369, 8.2469, 0.0000); a₃ = (-1.6993, -1.9028, 14.2971). The density is that of r²SCAN+rVV10 in VASP at 600 eV, on a 4×4×3 mesh of k-points, and is tabulated on a grid of 120×120×216 points.

```
       N       E                     dE             d eps       ncg     rms          rms(c)
DAV:   1    -0.878801594002E+03   -0.87880E+03   -0.16541E+01 26776   0.745E+01    0.515E+00
DAV:   2    -0.875708436227E+03    0.30932E+01   -0.11986E+01 27760   0.402E+01    0.261E+00
DAV:   3    -0.875500925987E+03    0.20751E+00   -0.27978E+00 27416   0.291E+01    0.165E+00
DAV:   4    -0.875542355767E+03   -0.41430E-01   -0.13057E+00 27552   0.166E+01    0.122E+00
DAV:   5    -0.875556662098E+03   -0.14306E-01   -0.26841E-01 26976   0.650E+00    0.696E-01
DAV:   6    -0.875557853805E+03   -0.11917E-02   -0.86764E-02 26744   0.392E+00    0.295E-01
DAV:   7    -0.875558606936E+03   -0.75313E-03   -0.28820E-02 26200   0.234E+00    0.199E-01
DAV:   8    -0.875559179620E+03   -0.57268E-03   -0.11912E-02 26472   0.111E+00    0.157E-01
DAV:   9    -0.875559273931E+03   -0.94311E-04   -0.24002E-03 25312   0.685E-01    0.122E-01
DAV:  10    -0.875558804847E+03    0.46908E-03   -0.79205E-04 25056   0.406E-01    0.330E-02
DAV:  11    -0.875558588099E+03    0.21675E-03   -0.29591E-04 22552   0.254E-01    0.138E-02
DAV:  12    -0.875558547494E+03    0.40605E-04   -0.30948E-05 11528   0.105E-01    0.751E-03
DAV:  13    -0.875558524234E+03    0.23260E-04   -0.11320E-05 10304   0.783E-02    0.229E-03
DAV:  14    -0.875558514848E+03    0.93861E-05   -0.13362E-05 10160   0.634E-02
   1 F= -.87555851E+03 E0= -.87553359E+03  d E =-.498522E-01
```

This is critic2's table, with the atoms in order of atomic number. Volumes are in bohr³, each of 0.14818 Å³. The last column has the valence electrons in each basin, and the columns cp, ncp and mult, which label the sites, aren't used. Nor are Pop and Lap, the sums of the whole density and its Laplacian, which the cusps spoil.

```
* Integrated atomic properties
# Integrable properties 1 to 4
# Id   cp   ncp   Name  Z   mult     Volume            Pop             Lap          electrons
  1    1    1      C    6   --   2.14866379E+01  3.70943347E+00 -3.17930255E-01  1.67148319E+00
  2    2    2      C    6   --   2.15056202E+01  3.68855320E+00  5.63807551E-02  1.68766433E+00
  3    3    3      C    6   --   2.09733578E+01  3.65595725E+00 -8.29258220E-02  1.66974482E+00
  4    4    4      C    6   --   2.21050546E+01  3.66756548E+00  1.76325231E-02  1.67871606E+00
  5    5    5      O    8   --   1.12246427E+02  9.30657031E+00 -8.96814862E-01  7.30257804E+00
  6    6    6      O    8   --   9.11610001E+01  9.24509134E+00 -3.68609309E-03  7.27605315E+00
  7    7    7      O    8   --   1.06699205E+02  9.34559718E+00 -1.88347728E-01  7.28676009E+00
  8    8    8      O    8   --   1.00237519E+02  9.31081059E+00 -2.09314035E-01  7.29349415E+00
  9    9    9      O    8   --   1.02327995E+02  9.33787177E+00  4.52946692E-02  7.29299930E+00
  10   10   10     O    8   --   9.56123842E+01  9.28741277E+00 -4.27177392E-01  7.28485243E+00
  11   11   11     O    8   --   9.75183152E+01  9.32755435E+00  2.22817828E+00  7.31845364E+00
  12   12   12     O    8   --   1.08522224E+02  9.31198907E+00  6.99003663E-01  7.32154469E+00
  13   13   13     O    8   --   8.77915285E+01  9.30258700E+00  7.77151110E-01  7.24987818E+00
  14   14   14     O    8   --   9.35027626E+01  9.24398947E+00 -6.60453958E-01  7.25537561E+00
  15   15   15     O    8   --   1.10177614E+02  9.27150927E+00 -1.00022930E-01  7.29704497E+00
  16   16   16     O    8   --   1.02807119E+02  9.32162537E+00 -6.86581146E-01  7.28864058E+00
  17   17   17     O    8   --   9.79980315E+01  9.30458973E+00  1.10042790E-01  7.30274770E+00
  18   18   18     O    8   --   1.18287176E+02  9.38826561E+00 -6.13246696E-02  7.29717475E+00
  19   19   19     O    8   --   9.73434532E+01  9.22589656E+00  5.25772708E-01  7.25907963E+00
  20   20   20     O    8   --   9.34805024E+01  9.30327110E+00 -5.70657490E-01  7.32277046E+00
  21   21   21     Sn   50  --   1.78329480E+02  4.75482432E+01  1.29076714E+00  1.26171371E+01
  22   22   22     Sn   50  --   1.75327889E+02  4.94275890E+01 -3.96027885E-01  1.26411490E+01
  23   23   23     Sn   50  --   1.65557604E+02  4.69335560E+01 -9.89861318E-01  1.26021366E+01
  24   24   24     Sn   50  --   1.69680529E+02  4.64041327E+01  2.60531657E-01  1.26205267E+01
  25   25   25     Sn   50  --   2.06473964E+02  4.88250523E+01  8.10834574E-04  1.40082371E+01
  26   26   26     Sn   50  --   1.87061529E+02  5.60635223E+01  2.15420048E+00  1.40739200E+01
  27   27   27     Sn   50  --   1.79383237E+02  4.84326221E+01  7.02364804E-01  1.40601100E+01
  28   28   28     Sn   50  --   2.39554464E+02  5.07780209E+01 -2.01081328E+00  1.39814257E+01
  29   29   29     Sn   50  --   1.84122968E+02  4.84293938E+01  4.39088962E-01  1.41165837E+01
  30   30   30     Sn   50  --   2.27088246E+02  4.80434542E+01 -1.69906446E-02  1.39680343E+01
  31   31   31     Sn   50  --   2.07890738E+02  4.87876064E+01 -7.06544818E-02  1.40156095E+01
  32   32   32     Sn   50  --   1.52800499E+02  4.69558545E+01  5.68444590E-01  1.25671870E+01
  33   33   33     Sn   50  --   1.77202682E+02  4.69510783E+01 -1.63473388E+00  1.25963292E+01
  34   34   34     Sn   50  --   1.61505456E+02  5.08701788E+01  6.57814107E-01  1.26046089E+01
  35   35   35     Sn   50  --   1.85162515E+02  4.66999374E+01  1.41577986E+00  1.26148418E+01
  36   36   36     Sn   50  --   1.86807659E+02  5.11463925E+01  1.86715398E+00  1.40984298E+01
  37   37   37     Sn   50  --   1.94166343E+02  4.82572474E+01 -1.16998626E+00  1.40866922E+01
  38   38   38     Sn   50  --   1.96967038E+02  4.86232042E+01  4.00328277E-01  1.40439407E+01
  39   39   39     Sn   50  --   1.97710813E+02  4.81642517E+01  3.24165617E-01  1.40762768E+01
  40   40   40     Sn   50  --   1.92535356E+02  4.86604072E+01 -2.18716022E-02  1.40831883E+01
  41   41   41     Pb   82  --   2.20554223E+02  7.50650295E+01  4.28877267E-01  1.58080607E+01
  42   42   42     Pb   82  --   2.22161598E+02  7.88865807E+01  1.26981711E+00  1.58994305E+01
  43   43   43     Pb   82  --   2.04339653E+02  9.12798060E+01 -3.17734167E+00  1.56276200E+01
  44   44   44     Pb   82  --   2.04331325E+02  9.02287110E+01 -2.54608378E+00  1.58314712E+01
------------------------------------------------------------------------------------------------
  Sum                            6.31849974E+03  1.47501801E+03 -1.48059343E-12  4.56000003E+02
```

critic2 took 13.0 s, reading the grids included, with 16 threads (AMD EPYC).

The basins hold 456.000 of the cell's 456 valence electrons, and fill 936.31 of its 936.31 Å³. An atom's charge is the valence count that the calculation gives it, less the electrons N in its basin. Its radius is that of a sphere of the basin's volume.

| Site | Atoms | Fractional position | Valence | N | Charge (e) | Volume (Å³) | Radius (Å) |
| --- | --- | --- | --- | --- | --- | --- | --- |
| Sn1 | 1 | 0.790 0.164 0.148 | 14 | 12.617 | +1.383 | 26.43 | 1.85 |
| Sn2 | 1 | 0.323 0.116 0.166 | 14 | 12.641 | +1.359 | 25.98 | 1.84 |
| Sn3 | 1 | 0.054 0.535 0.862 | 14 | 12.602 | +1.398 | 24.53 | 1.80 |
| Sn4 | 1 | 0.588 0.562 0.864 | 14 | 12.620 | +1.380 | 25.14 | 1.82 |
| Sn5 | 1 | 0.110 0.390 0.364 | 14 | 14.008 | -0.008 | 30.60 | 1.94 |
| Sn6 | 1 | 0.649 0.949 0.569 | 14 | 14.074 | -0.074 | 27.72 | 1.88 |
| Sn7 | 1 | 0.380 0.168 0.448 | 14 | 14.060 | -0.060 | 26.58 | 1.85 |
| Sn8 | 1 | 0.610 0.901 0.356 | 14 | 13.981 | +0.019 | 35.50 | 2.04 |
| Sn9 | 1 | 0.147 0.959 0.562 | 14 | 14.117 | -0.117 | 27.28 | 1.87 |
| Sn10 | 1 | 0.420 0.212 0.663 | 14 | 13.968 | +0.032 | 33.65 | 2.00 |
| Sn11 | 1 | 0.603 0.410 0.371 | 14 | 14.016 | -0.016 | 30.81 | 1.94 |
| Sn12 | 1 | 0.016 0.579 0.166 | 14 | 12.567 | +1.433 | 22.64 | 1.76 |
| Sn13 | 1 | 0.563 0.494 0.134 | 14 | 12.596 | +1.404 | 26.26 | 1.84 |
| Sn14 | 1 | 0.784 0.935 0.871 | 14 | 12.605 | +1.395 | 23.93 | 1.79 |
| Sn15 | 1 | 0.262 0.027 0.877 | 14 | 12.615 | +1.385 | 27.44 | 1.87 |
| Sn16 | 1 | 0.867 0.175 0.448 | 14 | 14.098 | -0.098 | 27.68 | 1.88 |
| Sn17 | 1 | 0.880 0.669 0.436 | 14 | 14.087 | -0.087 | 28.77 | 1.90 |
| Sn18 | 1 | 0.363 0.676 0.439 | 14 | 14.044 | -0.044 | 29.19 | 1.91 |
| Sn19 | 1 | 0.653 0.444 0.582 | 14 | 14.076 | -0.076 | 29.30 | 1.91 |
| Sn20 | 1 | 0.152 0.433 0.576 | 14 | 14.083 | -0.083 | 28.53 | 1.90 |
| Pb1 | 1 | 0.096 0.913 0.341 | 16 | 15.808 | +0.192 | 32.68 | 1.98 |
| Pb2 | 1 | 0.407 0.729 0.661 | 16 | 15.899 | +0.101 | 32.92 | 1.99 |
| Pb3 | 1 | 0.923 0.199 0.681 | 16 | 15.628 | +0.372 | 30.28 | 1.93 |
| Pb4 | 1 | 0.931 0.724 0.657 | 16 | 15.832 | +0.168 | 30.28 | 1.93 |
| C1 | 1 | 0.724 0.307 0.950 | 4 | 1.671 | +2.329 | 3.18 | 0.91 |
| C2 | 1 | 0.749 0.782 0.039 | 4 | 1.688 | +2.312 | 3.19 | 0.91 |
| C3 | 1 | 0.232 0.821 0.021 | 4 | 1.670 | +2.330 | 3.11 | 0.91 |
| C4 | 1 | 0.143 0.346 0.021 | 4 | 1.679 | +2.321 | 3.28 | 0.92 |
| O1 | 1 | 0.013 0.007 0.842 | 6 | 7.303 | -1.303 | 16.63 | 1.58 |
| O2 | 1 | 0.631 0.423 0.988 | 6 | 7.276 | -1.276 | 13.51 | 1.48 |
| O3 | 1 | 0.601 0.758 0.992 | 6 | 7.287 | -1.287 | 15.81 | 1.56 |
| O4 | 1 | 0.205 0.749 0.935 | 6 | 7.293 | -1.293 | 14.85 | 1.52 |
| O5 | 1 | 0.785 0.707 0.111 | 6 | 7.293 | -1.293 | 15.16 | 1.54 |
| O6 | 1 | 0.783 0.191 0.993 | 6 | 7.285 | -1.285 | 14.17 | 1.50 |
| O7 | 1 | 0.829 0.658 0.861 | 6 | 7.319 | -1.319 | 14.45 | 1.51 |
| O8 | 1 | 0.532 0.224 0.127 | 6 | 7.322 | -1.322 | 16.08 | 1.57 |
| O9 | 1 | 0.040 0.468 0.009 | 6 | 7.250 | -1.250 | 13.01 | 1.46 |
| O10 | 1 | 0.265 0.981 0.025 | 6 | 7.255 | -1.255 | 13.86 | 1.49 |
| O11 | 1 | 0.224 0.287 0.955 | 6 | 7.297 | -1.297 | 16.33 | 1.57 |
| O12 | 1 | 0.750 0.319 0.866 | 6 | 7.289 | -1.289 | 15.23 | 1.54 |
| O13 | 1 | 0.156 0.301 0.103 | 6 | 7.303 | -1.303 | 14.52 | 1.51 |
| O14 | 1 | 0.232 0.758 0.093 | 6 | 7.297 | -1.297 | 17.53 | 1.61 |
| O15 | 1 | 0.858 0.880 0.016 | 6 | 7.259 | -1.259 | 14.42 | 1.51 |
| O16 | 1 | 0.812 0.418 0.168 | 6 | 7.323 | -1.323 | 13.85 | 1.49 |

For an error bar the charges were found again in r²SCAN with lighter settings: 500 eV, a 3×3×2 mesh, a grid of 96×100×180 points and no rVV10.

```
* Integrated atomic properties
# Integrable properties 1 to 4
# Id   cp   ncp   Name  Z   mult     Volume            Pop             Lap          electrons
  1    1    1      C    6   --   2.16255554E+01  3.67069458E+00  2.66924721E-02  1.68131752E+00
  2    2    2      C    6   --   2.16616367E+01  3.76042551E+00  9.27727052E-02  1.69808624E+00
  3    3    3      C    6   --   2.11187218E+01  3.68975031E+00  1.79392912E-01  1.68224906E+00
  4    4    4      C    6   --   2.21581299E+01  3.66416930E+00  1.11709759E-01  1.68823575E+00
  5    5    5      O    8   --   1.11997832E+02  9.25718107E+00  9.04174180E-01  7.30210723E+00
  6    6    6      O    8   --   9.11689083E+01  9.23790635E+00 -4.02150765E-01  7.27367655E+00
  7    7    7      O    8   --   1.06485053E+02  9.21658249E+00  3.61752213E-01  7.28122975E+00
  8    8    8      O    8   --   1.00159307E+02  9.27043275E+00 -3.01304830E-01  7.29006665E+00
  9    9    9      O    8   --   1.02423376E+02  9.24562593E+00 -5.77331016E-02  7.29157937E+00
  10   10   10     O    8   --   9.57844086E+01  9.33618570E+00 -2.15717563E-01  7.28168448E+00
  11   11   11     O    8   --   9.73581271E+01  9.30884514E+00 -1.21843080E-01  7.31854019E+00
  12   12   12     O    8   --   1.08103106E+02  9.34076016E+00 -1.35789404E+00  7.31979216E+00
  13   13   13     O    8   --   8.78275199E+01  9.24114877E+00 -1.08233311E+00  7.24754690E+00
  14   14   14     O    8   --   9.37006445E+01  9.18617169E+00  2.01403885E+00  7.25580677E+00
  15   15   15     O    8   --   1.10211189E+02  9.23315218E+00 -1.43278584E-02  7.29229673E+00
  16   16   16     O    8   --   1.03057616E+02  9.64999716E+00  1.33116625E-02  7.28653656E+00
  17   17   17     O    8   --   9.79321139E+01  9.31494355E+00  4.01862599E-02  7.30035477E+00
  18   18   18     O    8   --   1.18367417E+02  9.31119828E+00 -8.40686071E-02  7.28970683E+00
  19   19   19     O    8   --   9.73920785E+01  9.29944443E+00  1.36744594E-01  7.25705081E+00
  20   20   20     O    8   --   9.33465458E+01  9.37312038E+00 -3.56765636E-01  7.32315185E+00
  21   21   21     Sn   50  --   1.78424036E+02  4.60505610E+01  4.87905252E-01  1.26159963E+01
  22   22   22     Sn   50  --   1.75212443E+02  4.77864693E+01  9.51184246E-01  1.26375300E+01
  23   23   23     Sn   50  --   1.65765933E+02  4.66573756E+01  1.57236455E+00  1.26021164E+01
  24   24   24     Sn   50  --   1.69600877E+02  4.57638142E+01 -4.28160770E-01  1.26199082E+01
  25   25   25     Sn   50  --   2.06583030E+02  4.76959454E+01  5.88545900E-01  1.40112458E+01
  26   26   26     Sn   50  --   1.86779360E+02  4.80656298E+01  1.67239013E+00  1.40664572E+01
  27   27   27     Sn   50  --   1.79389342E+02  4.75166486E+01  3.10789584E-01  1.40593442E+01
  28   28   28     Sn   50  --   2.39307355E+02  4.87240448E+01 -1.26524416E+00  1.39790421E+01
  29   29   29     Sn   50  --   1.83758493E+02  6.01734548E+01  2.54080401E-01  1.41073442E+01
  30   30   30     Sn   50  --   2.26905972E+02  4.79984368E+01 -6.01584056E-01  1.39686542E+01
  31   31   31     Sn   50  --   2.08002312E+02  5.10377406E+01 -1.41249500E+00  1.40218631E+01
  32   32   32     Sn   50  --   1.52935269E+02  4.70104697E+01 -3.41168563E-01  1.25670931E+01
  33   33   33     Sn   50  --   1.76987942E+02  4.74320643E+01  1.11012691E+00  1.25938492E+01
  34   34   34     Sn   50  --   1.61531927E+02  4.62573677E+01 -2.57863826E-01  1.26037091E+01
  35   35   35     Sn   50  --   1.85171360E+02  4.74932866E+01 -3.21264352E+00  1.26130073E+01
  36   36   36     Sn   50  --   1.86821314E+02  4.73087896E+01 -6.03168981E-02  1.40982083E+01
  37   37   37     Sn   50  --   1.94216125E+02  4.75942938E+01 -4.47876524E-01  1.40860912E+01
  38   38   38     Sn   50  --   1.96959246E+02  4.89932042E+01 -7.95190699E-01  1.40422868E+01
  39   39   39     Sn   50  --   1.97469124E+02  4.75047633E+01  1.41774042E+00  1.40703979E+01
  40   40   40     Sn   50  --   1.92261108E+02  4.71416035E+01 -1.01949037E+00  1.40754594E+01
  41   41   41     Pb   82  --   2.20730980E+02  7.59320050E+01 -1.57143190E+00  1.58120240E+01
  42   42   42     Pb   82  --   2.22444560E+02  1.11059149E+02  2.50927554E+00  1.59095808E+01
  43   43   43     Pb   82  --   2.04851503E+02  7.61255939E+01  4.22770965E-01  1.56390475E+01
  44   44   44     Pb   82  --   2.04510838E+02  7.49429320E+01  2.29655363E-01  1.58387313E+01
------------------------------------------------------------------------------------------------
  Sum                            6.31849974E+03  1.46587338E+03  2.03431716E-11  4.56000004E+02
```

critic2 took 6.0 s, reading the grids included, with 16 threads (AMD EPYC).

The error bar is the size of the change in each element's mean. It covers the settings, but neither the functional nor the choice of how to divide space.

| Element | First run (e) | Lighter settings (e) | ± |
| --- | --- | --- | --- |
| Sn | +0.526 | +0.528 | 0.002 |
| Pb | +0.208 | +0.200 | 0.008 |
| C | +2.323 | +2.313 | 0.011 |
| O | -1.291 | -1.288 | 0.002 |

Hirshfeld's rule divides space otherwise. It shares the density at each point among the atoms in proportion to their free, neutral densities, and usually gives smaller charges. Here it was applied to the smooth valence density of the first run.

```
* Integrated atomic properties
# Integrable properties 1 to 4
# Id   cp   ncp   Name  Z   mult     Volume            Pop             Lap          electrons
  1    1    1      C    6   --   6.55021930E+01  5.80178439E+00  3.50048411E+00  3.77677382E+00
  2    2    2      C    6   --   6.64150746E+01  5.77623389E+00  3.51310748E+00  3.78834452E+00
  3    3    3      C    6   --   6.94037721E+01  5.75143234E+00  3.58705243E+00  3.77843618E+00
  4    4    4      C    6   --   6.57627209E+01  5.74670753E+00  3.49054351E+00  3.77080089E+00
  5    5    5      O    8   --   6.51895320E+01  8.41166322E+00 -2.25832226E+00  6.40100266E+00
  6    6    6      O    8   --   5.77953466E+01  8.18048925E+00 -2.47015411E+00  6.20498084E+00
  7    7    7      O    8   --   6.77272079E+01  8.32067117E+00 -2.25172882E+00  6.25607835E+00
  8    8    8      O    8   --   6.24712710E+01  8.25359531E+00 -2.41965388E+00  6.23014796E+00
  9    9    9      O    8   --   6.35040341E+01  8.28028239E+00 -2.40448758E+00  6.22934454E+00
  10   10   10     O    8   --   6.08923494E+01  8.21906323E+00 -2.37090984E+00  6.21028398E+00
  11   11   11     O    8   --   5.77263214E+01  8.38407690E+00 -2.46289305E+00  6.36884839E+00
  12   12   12     O    8   --   6.19280510E+01  8.36767817E+00 -2.43314459E+00  6.37095893E+00
  13   13   13     O    8   --   5.74728795E+01  8.26284314E+00 -2.42461710E+00  6.20426731E+00
  14   14   14     O    8   --   5.90675128E+01  8.20026301E+00 -2.47746753E+00  6.20499578E+00
  15   15   15     O    8   --   6.89227399E+01  8.21303152E+00 -2.26613281E+00  6.23236943E+00
  16   16   16     O    8   --   6.63616007E+01  8.27817780E+00 -2.25483098E+00  6.23952192E+00
  17   17   17     O    8   --   6.11066018E+01  8.22964123E+00 -2.43397196E+00  6.22175217E+00
  18   18   18     O    8   --   7.54902178E+01  8.35597098E+00 -2.08056821E+00  6.25885303E+00
  19   19   19     O    8   --   6.44489005E+01  8.20081992E+00 -2.22193280E+00  6.22799949E+00
  20   20   20     O    8   --   5.64753517E+01  8.34779760E+00 -2.49688664E+00  6.36034365E+00
  21   21   21     Sn   50  --   2.27927067E+02  4.85266613E+01  2.76179756E+00  1.36014590E+01
  22   22   22     Sn   50  --   2.33282806E+02  5.03623138E+01  2.62310727E+00  1.35817145E+01
  23   23   23     Sn   50  --   2.17760724E+02  4.79025659E+01  2.87269588E+00  1.35766965E+01
  24   24   24     Sn   50  --   2.18797189E+02  4.73826780E+01  2.78571020E+00  1.36049837E+01
  25   25   25     Sn   50  --   2.05160084E+02  4.88335513E+01  7.39833516E-02  1.40166527E+01
  26   26   26     Sn   50  --   1.84616576E+02  5.60155532E+01  7.04596541E-02  1.40244462E+01
  27   27   27     Sn   50  --   1.79057521E+02  4.83910418E+01  1.35983447E-02  1.40180282E+01
  28   28   28     Sn   50  --   2.34587823E+02  5.07988898E+01  4.45752611E-02  1.40022601E+01
  29   29   29     Sn   50  --   1.80250340E+02  4.83546106E+01  9.11098661E-02  1.40397232E+01
  30   30   30     Sn   50  --   2.26056799E+02  4.80780028E+01  7.89959779E-02  1.40025036E+01
  31   31   31     Sn   50  --   2.05541245E+02  4.87859648E+01  5.96498111E-02  1.40139210E+01
  32   32   32     Sn   50  --   2.10250970E+02  4.79565138E+01  2.97968261E+00  1.35730575E+01
  33   33   33     Sn   50  --   2.27046641E+02  4.79499299E+01  2.91658731E+00  1.36005622E+01
  34   34   34     Sn   50  --   2.11032643E+02  5.18966172E+01  3.01449725E+00  1.36371888E+01
  35   35   35     Sn   50  --   2.40851618E+02  4.76752407E+01  2.81662876E+00  1.35965430E+01
  36   36   36     Sn   50  --   1.83650075E+02  5.10759681E+01  1.61592276E-02  1.40272411E+01
  37   37   37     Sn   50  --   1.89402504E+02  4.81961439E+01  4.00702748E-02  1.40246317E+01
  38   38   38     Sn   50  --   1.94380110E+02  4.85912558E+01  4.34517775E-02  1.40111462E+01
  39   39   39     Sn   50  --   1.92317579E+02  4.81094881E+01  6.36513169E-02  1.40203616E+01
  40   40   40     Sn   50  --   1.89575963E+02  4.86076787E+01  6.15290802E-02  1.40291695E+01
  41   41   41     Pb   82  --   2.32046918E+02  7.51778454E+01 -3.88243025E-02  1.59234399E+01
  42   42   42     Pb   82  --   2.27457711E+02  7.89434545E+01 -1.09240910E-01  1.59587667E+01
  43   43   43     Pb   82  --   2.22119472E+02  9.14993045E+01  3.00476685E-01  1.58494671E+01
  44   44   44     Pb   82  --   2.11665678E+02  9.03245160E+01  5.61623784E-02  1.59299349E+01
------------------------------------------------------------------------------------------------
  Sum                            6.31849974E+03  1.47501801E+03 -7.75098534E-10  4.56000003E+02
```

critic2 took 21.4 s, reading the grids included, with 16 threads (AMD EPYC).

| Element | Valence | Mean N | Hirshfeld charge (e) | Bader charge (e) |
| --- | --- | --- | --- | --- |
| Sn | 14 | 13.850 | +0.150 | +0.526 |
| Pb | 16 | 15.915 | +0.085 | +0.208 |
| C | 4 | 3.779 | +0.221 | +2.323 |
| O | 6 | 6.264 | -0.264 | -1.291 |

The nominal charges are oxidation states that were assumed with the composition, and not calculated, so they need not be this structure's. Against them the mean Bader charges are Sn +0.53 for +2 (26%), Pb +0.21 for +2 (10%), C +2.32 for -4 (the opposite sign) and O -1.29 for -2 (65%).

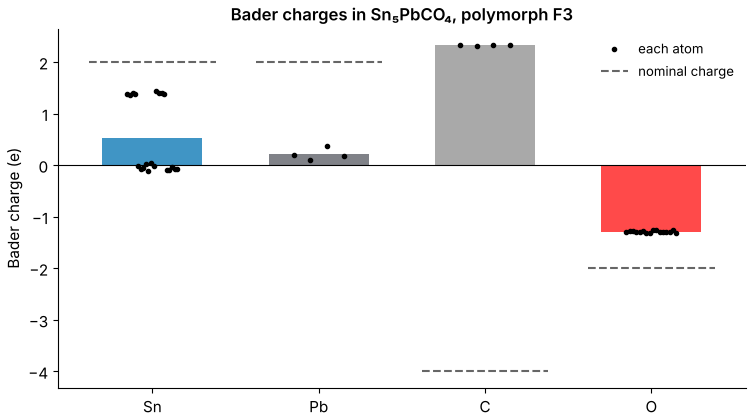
Ordering F3-22 (P1). The Bader charge of each atom (dots) and each element's mean (bars), with the assumed nominal charges (dashed).

Neighbours are pairs with no third atom in the sphere that they span, and within 1.2 times either atom's nearest distance, with each distance scaled by the two covalent radii. A contact with under a fifth of the density of the densest one between the same elements is left out, as is one whose line dips twice. Along each pair's straight line the density of all electrons was interpolated, and its least value found. That lies close to the bond critical point of an unbent bond. It is low where closed shells touch, and higher where electrons are shared. Its place divides the distance into two radii.

| Pair | Distance (Å) | In the cell | Least density (e/Å³) | First radius (Å) | Second radius (Å) |
| --- | --- | --- | --- | --- | --- |
| C3–O14 | 1.230 | 1 | 2.762 | 0.41 | 0.82 |
| C4–O11 | 1.256 | 1 | 2.592 | 0.41 | 0.84 |
| C1–O12 | 1.272 | 1 | 2.533 | 0.42 | 0.85 |
| C1–O6 | 1.275 | 1 | 2.482 | 0.42 | 0.85 |
| C2–O15 | 1.281 | 1 | 2.468 | 0.42 | 0.86 |
| C2–O3 | 1.286 | 1 | 2.448 | 0.42 | 0.86 |
| C4–O13 | 1.292 | 1 | 2.392 | 0.43 | 0.87 |
| C2–O5 | 1.296 | 1 | 2.357 | 0.43 | 0.87 |
| C3–O4 | 1.300 | 1 | 2.337 | 0.43 | 0.87 |
| C1–O2 | 1.313 | 1 | 2.274 | 0.43 | 0.88 |
| C4–O9 | 1.317 | 1 | 2.279 | 0.45 | 0.87 |
| C3–O10 | 1.338 | 1 | 2.155 | 0.45 | 0.88 |
| Sn15–O1 | 1.988 | 1 | 0.783 | 1.01 | 0.97 |
| Sn14–O1 | 2.014 | 1 | 0.734 | 1.03 | 0.99 |
| Sn2–O8 | 2.050 | 1 | 0.687 | 1.05 | 1.00 |
| Sn3–O7 | 2.057 | 1 | 0.676 | 1.05 | 1.01 |
| Sn4–O7 | 2.078 | 1 | 0.648 | 1.06 | 1.02 |
| Sn1–O16 | 2.080 | 1 | 0.642 | 1.06 | 1.02 |
| Sn12–O16 | 2.095 | 1 | 0.620 | 1.07 | 1.03 |
| Sn13–O16 | 2.100 | 1 | 0.621 | 1.07 | 1.03 |
| Sn1–O8 | 2.106 | 1 | 0.605 | 1.07 | 1.03 |
| Sn2–O10 | 2.199 | 1 | 0.489 | 1.12 | 1.08 |
| Sn3–O4 | 2.209 | 1 | 0.460 | 1.13 | 1.08 |
| Sn15–O10 | 2.226 | 1 | 0.461 | 1.14 | 1.09 |
| Sn13–O8 | 2.232 | 1 | 0.460 | 1.14 | 1.09 |
| Sn14–O15 | 2.233 | 1 | 0.463 | 1.12 | 1.12 |
| Sn12–O5 | 2.234 | 1 | 0.434 | 1.14 | 1.09 |
| Sn2–O13 | 2.240 | 1 | 0.434 | 1.14 | 1.10 |
| Sn13–O2 | 2.256 | 1 | 0.412 | 1.15 | 1.11 |
| Sn4–O2 | 2.260 | 1 | 0.435 | 1.13 | 1.13 |
| Sn3–O9 | 2.277 | 1 | 0.418 | 1.16 | 1.12 |
| Sn1–O6 | 2.283 | 1 | 0.393 | 1.16 | 1.12 |
| Sn4–O3 | 2.289 | 1 | 0.390 | 1.17 | 1.12 |
| Sn14–O7 | 2.308 | 1 | 0.390 | 1.18 | 1.13 |
| Sn15–O11 | 2.330 | 1 | 0.338 | 1.19 | 1.14 |
| Sn12–O9 | 2.371 | 1 | 0.341 | 1.21 | 1.16 |
| Sn4–O12 | 2.389 | 1 | 0.335 | 1.19 | 1.19 |
| Sn11–Sn19 | 3.023 | 1 | 0.248 | 1.48 | 1.54 |
| Sn20–Sn5 | 3.028 | 1 | 0.245 | 1.54 | 1.48 |
| Sn11–Sn17 | 3.043 | 1 | 0.240 | 1.52 | 1.52 |
| Sn6–Sn8 | 3.050 | 1 | 0.235 | 1.56 | 1.49 |
| Sn11–Sn18 | 3.061 | 1 | 0.232 | 1.53 | 1.53 |
| Sn11–Sn7 | 3.068 | 1 | 0.228 | 1.50 | 1.56 |
| Sn5–Sn7 | 3.071 | 1 | 0.229 | 1.50 | 1.57 |
| Sn16–Sn5 | 3.073 | 1 | 0.227 | 1.57 | 1.51 |
| Sn10–Sn7 | 3.075 | 1 | 0.224 | 1.51 | 1.57 |
| Sn11–Sn16 | 3.076 | 1 | 0.226 | 1.54 | 1.54 |
| Sn10–Sn20 | 3.080 | 1 | 0.227 | 1.51 | 1.57 |
| Sn10–Sn19 | 3.091 | 1 | 0.224 | 1.55 | 1.55 |
| Sn16–Sn8 | 3.092 | 1 | 0.223 | 1.58 | 1.52 |
| Sn18–Sn5 | 3.092 | 1 | 0.221 | 1.58 | 1.52 |
| Sn17–Sn5 | 3.095 | 1 | 0.223 | 1.55 | 1.55 |
| Sn10–Sn9 | 3.104 | 1 | 0.216 | 1.52 | 1.58 |
| Sn17–Sn8 | 3.109 | 1 | 0.218 | 1.55 | 1.55 |
| Sn10–Sn6 | 3.115 | 1 | 0.214 | 1.56 | 1.56 |
| Sn7–Sn8 | 3.133 | 1 | 0.208 | 1.60 | 1.54 |
| Sn18–Sn8 | 3.141 | 1 | 0.208 | 1.57 | 1.57 |
| Sn7–Sn9 | 3.253 | 1 | 0.178 | 1.63 | 1.63 |
| Sn16–Sn9 | 3.287 | 1 | 0.172 | 1.64 | 1.64 |
| Sn6–Sn7 | 3.305 | 1 | 0.164 | 1.65 | 1.65 |
| Sn16–Sn20 | 3.329 | 1 | 0.161 | 1.66 | 1.66 |
| Sn16–Sn6 | 3.334 | 1 | 0.160 | 1.67 | 1.67 |
| Sn18–Sn9 | 3.350 | 1 | 0.157 | 1.68 | 1.68 |
| Sn20–Sn7 | 3.358 | 1 | 0.155 | 1.68 | 1.68 |
| Sn16–Sn19 | 3.359 | 1 | 0.156 | 1.68 | 1.68 |
| Sn17–Sn9 | 3.380 | 1 | 0.151 | 1.69 | 1.69 |
| Sn19–Sn7 | 3.389 | 1 | 0.150 | 1.69 | 1.69 |
| Sn18–Sn6 | 3.404 | 1 | 0.145 | 1.70 | 1.70 |
| Sn12–Sn5 | 3.459 | 1 | 0.117 | 1.69 | 1.76 |
| Sn17–Sn6 | 3.479 | 1 | 0.133 | 1.74 | 1.74 |
| Sn18–Sn20 | 3.545 | 1 | 0.123 | 1.77 | 1.77 |
| Sn17–Sn20 | 3.553 | 1 | 0.121 | 1.78 | 1.78 |
| Sn11–Sn13 | 3.569 | 1 | 0.094 | 1.86 | 1.71 |
| Sn17–Sn19 | 3.614 | 1 | 0.114 | 1.81 | 1.81 |
| Sn18–Sn19 | 3.636 | 1 | 0.112 | 1.82 | 1.82 |
| Sn9–Pb4 | 3.134 | 1 | 0.211 | 1.57 | 1.57 |
| Sn9–Pb3 | 3.150 | 1 | 0.209 | 1.57 | 1.57 |
| Sn6–Pb3 | 3.152 | 1 | 0.211 | 1.58 | 1.58 |
| Sn9–Pb1 | 3.155 | 1 | 0.203 | 1.58 | 1.58 |
| Sn6–Pb2 | 3.158 | 1 | 0.205 | 1.58 | 1.58 |
| Sn17–Pb4 | 3.163 | 1 | 0.209 | 1.58 | 1.58 |
| Sn20–Pb4 | 3.164 | 1 | 0.202 | 1.58 | 1.58 |
| Sn9–Pb2 | 3.167 | 1 | 0.201 | 1.58 | 1.58 |
| Sn18–Pb2 | 3.174 | 1 | 0.203 | 1.59 | 1.59 |
| Sn6–Pb4 | 3.176 | 1 | 0.199 | 1.59 | 1.59 |
| Sn17–Pb1 | 3.180 | 1 | 0.200 | 1.59 | 1.59 |
| Sn19–Pb4 | 3.185 | 1 | 0.196 | 1.59 | 1.59 |
| Sn16–Pb1 | 3.188 | 1 | 0.195 | 1.59 | 1.59 |
| Sn20–Pb2 | 3.188 | 1 | 0.197 | 1.59 | 1.59 |
| Sn7–Pb1 | 3.194 | 1 | 0.194 | 1.60 | 1.60 |
| Sn18–Pb1 | 3.226 | 1 | 0.187 | 1.61 | 1.61 |
| Sn19–Pb2 | 3.243 | 1 | 0.182 | 1.62 | 1.62 |
| Sn20–Pb3 | 3.274 | 1 | 0.170 | 1.64 | 1.64 |
| Sn19–Pb3 | 3.291 | 1 | 0.167 | 1.65 | 1.65 |
| Sn16–Pb3 | 3.346 | 1 | 0.150 | 1.71 | 1.64 |
| Sn12–Pb1 | 3.505 | 1 | 0.115 | 1.75 | 1.75 |
| Sn4–Pb2 | 3.558 | 1 | 0.105 | 1.78 | 1.78 |
| Sn3–Pb4 | 3.579 | 1 | 0.088 | 1.75 | 1.83 |
| Sn3–Pb3 | 3.618 | 1 | 0.093 | 1.81 | 1.81 |
| Sn14–Pb4 | 3.671 | 1 | 0.067 | 1.76 | 1.91 |
| Pb2–Pb4 | 3.774 | 1 | 0.086 | 1.89 | 1.89 |

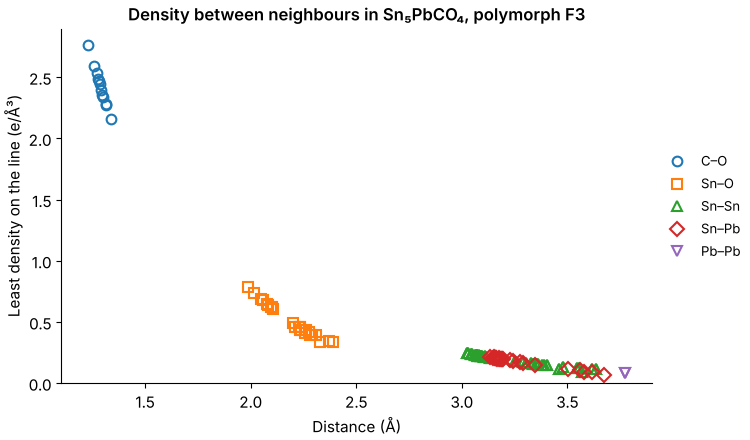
Ordering F3-22 (P1). The least electron density on the straight line between each pair of neighbours, against their distance.

This is the density in e/Å³ along the densest contact of each pair of elements, against the share of the way from the first atom to the second.

| Share | C–O, 1.23 Å | Sn–O, 1.99 Å | Sn–Sn, 3.02 Å | Sn–Pb, 3.15 Å | Pb–Pb, 3.77 Å |
| --- | --- | --- | --- | --- | --- |
| 0.15 | 16.3 | 34.6 | 16.8 | 14.9 | 9.19 |
| 0.20 | 5.98 | 22.7 | 5.87 | 4.84 | 2.73 |
| 0.25 | 3.39 | 12.8 | 1.96 | 1.6 | 0.95 |
| 0.30 | 2.82 | 6.25 | 0.797 | 0.688 | 0.414 |
| 0.35 | 2.77 | 2.98 | 0.435 | 0.394 | 0.215 |
| 0.40 | 2.88 | 1.54 | 0.306 | 0.277 | 0.132 |
| 0.45 | 3.06 | 0.967 | 0.258 | 0.225 | 0.096 |
| 0.50 | 3.29 | 0.79 | 0.248 | 0.211 | 0.0855 |
| 0.55 | 3.62 | 0.827 | 0.265 | 0.231 | 0.0961 |
| 0.60 | 4.04 | 1.03 | 0.322 | 0.305 | 0.133 |
| 0.65 | 4.58 | 1.43 | 0.455 | 0.488 | 0.216 |
| 0.70 | 5.23 | 2.07 | 0.815 | 0.946 | 0.415 |
| 0.75 | 6.03 | 3.07 | 1.97 | 2.23 | 0.952 |
| 0.80 | 7.62 | 4.48 | 5.86 | 6.07 | 2.74 |
| 0.85 | 15.1 | 6.25 | 16.8 | 16.4 | 9.19 |

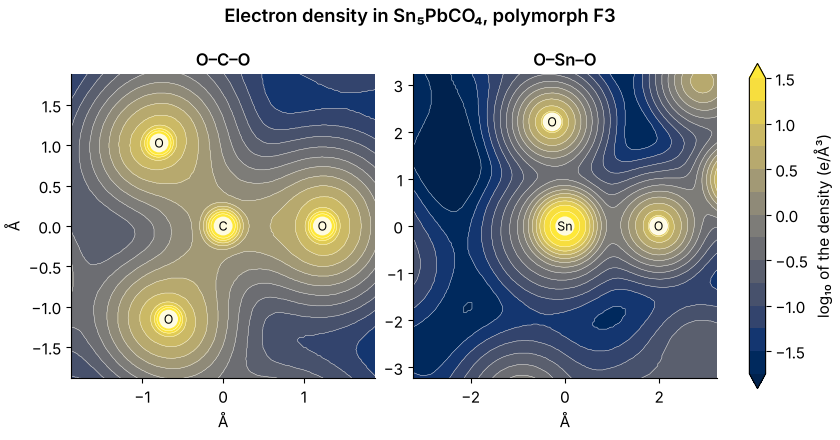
Ordering F3-22 (P1). The density of all electrons in planes through O–C–O and O–Sn–O, with contours a quarter of a decade apart. Atoms within 0.35 Å of a plane are labelled.

The electron localisation function, ELF, is near 1 where electrons pair, 0.5 in a uniform gas, and near 0 between closed shells. It was found from the smooth valence orbitals on a grid of 48×50×90 points, so it is only qualitative near a nucleus, and means nothing inside the cores. These are its values along the same lines.

| Share | C–O | Sn–O | Sn–Sn | Sn–Pb | Pb–Pb |
| --- | --- | --- | --- | --- | --- |
| 0.25 | 0.49 | 0.03 | 0.24 | 0.30 | 0.42 |
| 0.30 | 0.68 | 0.09 | 0.31 | 0.37 | 0.40 |
| 0.35 | 0.81 | 0.17 | 0.30 | 0.37 | 0.32 |
| 0.40 | 0.87 | 0.23 | 0.33 | 0.42 | 0.26 |
| 0.45 | 0.88 | 0.26 | 0.44 | 0.46 | 0.18 |
| 0.50 | 0.87 | 0.30 | 0.51 | 0.41 | 0.15 |
| 0.55 | 0.84 | 0.41 | 0.49 | 0.35 | 0.18 |
| 0.60 | 0.81 | 0.60 | 0.39 | 0.32 | 0.26 |
| 0.65 | 0.74 | 0.76 | 0.35 | 0.39 | 0.33 |
| 0.70 | 0.64 | 0.81 | 0.34 | 0.41 | 0.40 |
| 0.75 | 0.51 | 0.80 | 0.25 | 0.29 | 0.42 |

| Pair | Mean ELF where the density is least |
| --- | --- |
| C–O | 0.78 |
| Sn–O | 0.23 |
| Sn–Sn | 0.41 |
| Sn–Pb | 0.33 |
| Pb–Pb | 0.15 |

Its maxima above 0.6 that lie over 0.45 Å from every nucleus mark bonding pairs, lone pairs, or the closed outer shell of an anion or a cation. One this close to a heavy atom can lie inside its core. In a void with almost no density the function is unreliable. Those over 0.5 Å beyond the nearest atom's covalent radius aren't listed. This is the highest beside each site.

| Nearest site | ELF | Fractional position | Distance (Å) | Next nearest | Its distance (Å) |
| --- | --- | --- | --- | --- | --- |
| O15 | 0.90 | 0.917 0.900 0.044 | 0.59 | C2 | 1.64 |
| O11 | 0.90 | 0.208 0.320 0.922 | 0.58 | C4 | 1.57 |
| O12 | 0.90 | 0.792 0.260 0.844 | 0.66 | C1 | 1.68 |
| O14 | 0.90 | 0.250 0.800 0.133 | 0.64 | C3 | 1.66 |
| O3 | 0.90 | 0.562 0.720 0.011 | 0.56 | C2 | 1.55 |
| O6 | 0.90 | 0.812 0.140 0.967 | 0.60 | C1 | 1.59 |
| O13 | 0.90 | 0.104 0.340 0.122 | 0.59 | C4 | 1.55 |
| O5 | 0.90 | 0.729 0.660 0.111 | 0.59 | C2 | 1.57 |
| O4 | 0.90 | 0.208 0.800 0.911 | 0.58 | C3 | 1.57 |
| O9 | 0.88 | 0.021 0.500 0.044 | 0.59 | C4 | 1.63 |
| O2 | 0.88 | 0.625 0.480 0.967 | 0.60 | C1 | 1.63 |
| C3 | 0.88 | 0.250 0.900 0.022 | 0.66 | O10 | 0.68 |
| O10 | 0.88 | 0.271 0.000 0.989 | 0.57 | C3 | 1.64 |
| C4 | 0.88 | 0.146 0.320 0.056 | 0.57 | O13 | 0.72 |
| C2 | 0.87 | 0.771 0.740 0.067 | 0.58 | O5 | 0.73 |
| C1 | 0.87 | 0.688 0.360 0.967 | 0.57 | O2 | 0.74 |
| O8 | 0.87 | 0.521 0.200 0.089 | 0.56 | Sn2 | 2.19 |
| O16 | 0.87 | 0.812 0.420 0.211 | 0.62 | Sn1 | 2.19 |
| O1 | 0.86 | 0.000 0.000 0.800 | 0.61 | Sn14 | 2.20 |
| O7 | 0.86 | 0.833 0.660 0.822 | 0.56 | Sn3 | 2.10 |
| Sn13 | 0.83 | 0.417 0.580 0.178 | 1.52 | O14 | 2.43 |
| Sn14 | 0.83 | 0.625 0.980 0.811 | 1.52 | O12 | 2.94 |
| Sn1 | 0.82 | 0.917 0.040 0.178 | 1.51 | O15 | 2.53 |
| Sn15 | 0.81 | 0.438 0.080 0.867 | 1.49 | O11 | 2.72 |
| Sn4 | 0.80 | 0.417 0.500 0.822 | 1.48 | O2 | 2.93 |
| Sn3 | 0.80 | 0.167 0.440 0.800 | 1.50 | O11 | 2.72 |
| Sn12 | 0.74 | 0.188 0.620 0.222 | 1.52 | O14 | 2.38 |
| Sn2 | 0.72 | 0.188 0.060 0.211 | 1.43 | Pb1 | 2.55 |
| Sn8 | 0.71 | 0.583 0.880 0.244 | 1.59 | O5 | 2.90 |
| Sn10 | 0.68 | 0.438 0.240 0.767 | 1.48 | O12 | 2.75 |
| Sn5 | 0.66 | 0.104 0.320 0.267 | 1.46 | O13 | 2.44 |
| Sn11 | 0.62 | 0.521 0.380 0.278 | 1.42 | O8 | 2.40 |

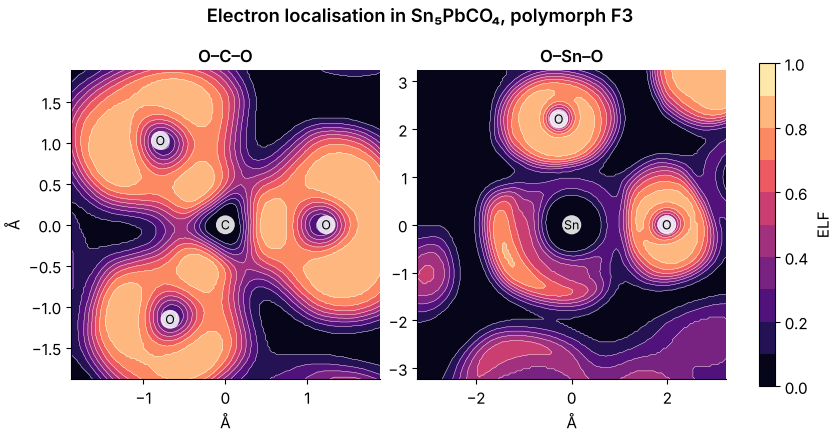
Ordering F3-22 (P1). The electron localisation function of the valence electrons in planes through O–C–O and O–Sn–O. Atoms within 0.35 Å of a plane are labelled, and values inside their cores mean nothing. Any specks or ragged edges where the density is low are numerical noise.

VASP averages an electron's electrostatic energy in the smooth density over a small sphere round each nucleus. Between atoms of one element, a lower energy tends to bind the core electrons more tightly. It isn't a core level, which also feels exchange and correlation, and the true shape of the atom's own shells inside its sphere. So calculated core levels can split by more or less. These are VASP's values in eV, with the atoms in order of atomic number.

```
 average (electrostatic) potential at core
       1-122.1591       2-121.8317       3-121.9106       4-122.3565       5-119.8712
       6-122.1201       7-121.1985       8-121.7243       9-121.6450      10-121.8393
      11-120.4661      12-120.5159      13-122.2249      14-122.1123      15-121.6874
      16-121.4854      17-122.0642      18-121.0293      19-121.4026      20-120.5570
      21 -82.3587      22 -82.6144      23 -82.6209      24 -82.5534      25 -81.9379
      26 -82.0849      27 -82.1039      28 -81.9937      29 -82.0614      30 -81.9814
      31 -81.9390      32 -82.5746      33 -82.3376      34 -81.9870      35 -82.2978
      36 -82.0657      37 -82.0041      38 -82.0688      39 -82.0597      40 -82.0411
      41 -57.4033      42 -57.3419      43 -57.4677      44 -57.3343
```

| Site | Energy at the core (eV) | Below the element's mean (eV) | Madelung potential of the Bader charges (V) | Of the nominal charges (V) |
| --- | --- | --- | --- | --- |
| Sn1 | -82.359 | +0.17 | -15.46 | -75.54 |
| Sn2 | -82.614 | +0.43 | -13.66 | -65.63 |
| Sn3 | -82.621 | +0.44 | -14.60 | -78.88 |
| Sn4 | -82.553 | +0.37 | -13.39 | -77.43 |
| Sn5 | -81.938 | -0.25 | +0.81 | +44.24 |
| Sn6 | -82.085 | -0.10 | +1.55 | +66.90 |
| Sn7 | -82.104 | -0.08 | +1.45 | +68.93 |
| Sn8 | -81.994 | -0.19 | +0.74 | +40.92 |
| Sn9 | -82.061 | -0.12 | +1.96 | +68.70 |
| Sn10 | -81.981 | -0.20 | +1.08 | +39.42 |
| Sn11 | -81.939 | -0.25 | +0.39 | +46.69 |
| Sn12 | -82.575 | +0.39 | -15.03 | -73.85 |
| Sn13 | -82.338 | +0.15 | -15.92 | -82.54 |
| Sn14 | -81.987 | -0.20 | -15.54 | -80.88 |
| Sn15 | -82.298 | +0.11 | -14.75 | -79.30 |
| Sn16 | -82.066 | -0.12 | +1.49 | +67.83 |
| Sn17 | -82.004 | -0.18 | +1.20 | +64.59 |
| Sn18 | -82.069 | -0.12 | +1.30 | +65.93 |
| Sn19 | -82.060 | -0.12 | +1.48 | +63.46 |
| Sn20 | -82.041 | -0.14 | +1.85 | +65.94 |
| Pb1 | -57.403 | +0.02 | +0.23 | +34.87 |
| Pb2 | -57.342 | -0.04 | +1.13 | +40.95 |
| Pb3 | -57.468 | +0.08 | -2.36 | +27.64 |
| Pb4 | -57.334 | -0.05 | -0.71 | +39.42 |
| C1 | -122.159 | +0.09 | -36.78 | -91.78 |
| C2 | -121.832 | -0.23 | -36.36 | -94.18 |
| C3 | -121.911 | -0.15 | -36.50 | -94.57 |
| C4 | -122.356 | +0.29 | -36.45 | -96.76 |
| O1 | -119.871 | -1.50 | +10.55 | -26.16 |
| O2 | -122.120 | +0.75 | +15.90 | -102.11 |
| O3 | -121.198 | -0.17 | +17.01 | -101.13 |
| O4 | -121.724 | +0.35 | +16.98 | -89.55 |
| O5 | -121.645 | +0.27 | +16.75 | -83.29 |
| O6 | -121.839 | +0.47 | +15.79 | -105.12 |
| O7 | -120.466 | -0.91 | +11.97 | -38.33 |
| O8 | -120.516 | -0.86 | +11.23 | -41.73 |
| O9 | -122.225 | +0.85 | +15.85 | -110.17 |
| O10 | -122.112 | +0.74 | +15.79 | -97.48 |
| O11 | -121.687 | +0.32 | +17.15 | -96.14 |
| O12 | -121.485 | +0.11 | +17.43 | -69.83 |
| O13 | -122.064 | +0.69 | +17.25 | -83.25 |
| O14 | -121.029 | -0.34 | +18.34 | -91.24 |
| O15 | -121.403 | +0.03 | +15.55 | -105.50 |
| O16 | -120.557 | -0.81 | +11.11 | -28.59 |

The Madelung potentials are Ewald sums over point charges at the other nuclei. A higher one binds electrons more tightly, but it leaves out the atom's own charge and the shapes of its neighbours, so it need not follow small shifts. Their energy, E = ½ Σ qV, is -9.33 eV per atom with the Bader charges and 51.29 with the nominal ones.

### Means over the orderings

The weights are scaled to add to one: 0.527 and 0.473. The spread is the weighted standard deviation.

| Element | Bader charge (e) | Spread between orderings (e) | Volume (Å³) |
| --- | --- | --- | --- |
| Sn | +0.524 | 0.002 | 27.62 |
| Pb | +0.219 | 0.010 | 32.11 |
| C | +2.322 | 0.001 | 3.18 |
| O | -1.291 | 0.000 | 14.90 |

| Pair | Distance (Å) | Least density (e/Å³) | Orderings that have it |
| --- | --- | --- | --- |
| C–O | 1.288 | 2.422 | F3-1 (P1) and F3-22 (P1) |
| Sn–O | 2.197 | 0.506 | F3-1 (P1) and F3-22 (P1) |
| Pb–O | 2.725 | 0.195 | F3-1 (P1) |
| Sn–Sn | 3.235 | 0.188 | F3-1 (P1) and F3-22 (P1) |
| Sn–Pb | 3.271 | 0.176 | F3-1 (P1) and F3-22 (P1) |
| Pb–Pb | 3.815 | 0.080 | F3-1 (P1) and F3-22 (P1) |

## Optical properties of Sn5PbCO4 in polymorph F3

Values are weighted means over 2 orderings of this polymorph, ordering F3-1 (P1) (51%) and ordering F3-22 (P1) (45%), which together stand for 96% of its weight at 300 K. Each one's share includes the orderings that it stands for, which have no DFT of their own.

### Ordering F3-1 (P1)

#### Set-up

The cell has 44 atoms, and these vectors in Å, which fix the axes x, y and z and all fractional coordinates: a₁ = (7.9477, 0.0043, 0.0005); a₂ = (-0.0385, 8.2394, 0.0021); a₃ = (-2.0918, -1.8082, 14.1750). The ground state is that of r²SCAN+rVV10 in VASP, at 600 eV on a 4×4×3 mesh, with 456 valence electrons.

```
       N       E                     dE             d eps       ncg     rms          rms(c)
DAV:   1    -0.877963844195E+03   -0.87796E+03   -0.15382E+01 26528   0.668E+01    0.450E+00
DAV:   2    -0.875872963756E+03    0.20909E+01   -0.67558E+00 27384   0.328E+01    0.249E+00
DAV:   3    -0.875572215477E+03    0.30075E+00   -0.21434E+00 27536   0.322E+01    0.148E+00
DAV:   4    -0.875653346853E+03   -0.81131E-01   -0.12854E+00 27664   0.131E+01    0.107E+00
DAV:   5    -0.875663854654E+03   -0.10508E-01   -0.18143E-01 26928   0.548E+00    0.589E-01
DAV:   6    -0.875666115140E+03   -0.22605E-02   -0.71015E-02 25536   0.347E+00    0.261E-01
DAV:   7    -0.875666664463E+03   -0.54932E-03   -0.20470E-02 26704   0.208E+00    0.174E-01
DAV:   8    -0.875666560977E+03    0.10349E-03   -0.82854E-03 27008   0.897E-01    0.122E-01
DAV:   9    -0.875666655260E+03   -0.94283E-04   -0.28269E-03 24968   0.540E-01    0.103E-01
DAV:  10    -0.875666357544E+03    0.29772E-03   -0.40672E-04 24056   0.412E-01    0.437E-02
DAV:  11    -0.875666152581E+03    0.20496E-03   -0.32040E-04 18728   0.274E-01    0.218E-02
DAV:  12    -0.875666101389E+03    0.51192E-04   -0.93269E-05 16288   0.119E-01    0.144E-02
DAV:  13    -0.875666094107E+03    0.72815E-05   -0.12357E-05 10368   0.786E-02
   1 F= -.87566609E+03 E0= -.87564030E+03  d E =-.515844E-01
```

Its density was then held while many empty bands were found on other meshes. ε₂ is the sum of the squared dipoles of all the vertical transitions at each energy, broadened by Gaussians of 0.2 eV, and ε₁ follows from it by the Kramers–Kronig relation. This treats electrons and holes as independent, so it has no excitons, no local fields and no transitions that need a phonon. These are the optical run's main settings.

```
ENCUT = 600
NBANDS = 489
ISMEAR = 0
SIGMA = 0.2
METAGGA = R2SCAN
LUSE_VDW = True
BPARAM = 11.95
CPARAM = 0.0093
ICHARG = 11
LOPTICS = True
OMEGAMAX = 120
NEDOS = 12001
CSHIFT = 0.01
```

#### Convergence

Bands cross the Fermi level, so there is no gap, and the free electrons screen light with a plasma energy ωp, which their velocities at the Fermi level set. The run has no spin. Magnetic order or a larger cell, which it doesn't allow, could open a gap. A run is complete up to its top band's lowest level, measured from the Fermi level, and VASP rounds the number of bands up to suit its processors.

On the 3×2×2 mesh VASP gives this tensor of ωp², in eV²:

```
 plasma frequency squared (from intraband transitions)
       3.907      -0.598       0.004
      -0.598       0.532       0.002
       0.004       0.002       0.003
```

On the 3×3×2 mesh VASP gives this tensor of ωp², in eV²:

```
 plasma frequency squared (from intraband transitions)
      17.306       0.671       0.012
       0.671       5.063       0.011
       0.012       0.011       0.012
```

On the 4×3×2 mesh VASP gives this tensor of ωp², in eV²:

```
 plasma frequency squared (from intraband transitions)
      28.087      -3.681       0.023
      -3.681      26.383       0.013
       0.023       0.013       0.026
```

| Mesh | Distinct points | Bands | Complete to (eV) | ωp² along x (eV²) | Along y | Along z |
| --- | --- | --- | --- | --- | --- | --- |
| 3×2×2 | 8 | 496 | 22.26 | 3.91 | 0.53 | 0.00 |
| 3×3×2 | 10 | 496 | 22.1 | 17.31 | 5.06 | 0.01 |
| 4×3×2 | 14 | 496 | 22.09 | 28.09 | 26.38 | 0.03 |

A metal's sums are rough, so the meshes are averaged. The free electrons add −ωp² / (ω (ω + iγ)) to the tensor, with an assumed damping γ of 0.1 eV. VASP's mean ωp² is 9.035 eV², whose root is 3.01 eV. That is rough, and its filling is smeared by 0.2 eV. The calculation of the carriers, which interpolates the bands to a far denser mesh, gave principal plasma energies of 0.127, 3.846 and 4.339 eV. Those are used from here on, along their own axes: 0.127 eV along (0.00, 0.00, 1.00), 3.846 eV along (-0.06, 1.00, 0.00) and 4.339 eV along (1.00, 0.06, 0.00).

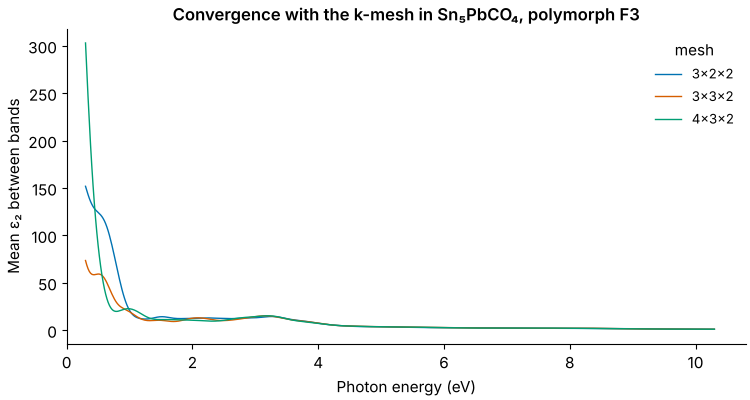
Ordering F3-1 (P1). The mean ε₂ of transitions between bands on each k-mesh, as calculated, with no shift and no further smoothing.

#### The spectrum

 These are rows of VASP's imaginary part, every 0.1 eV and then every 0.5, on the 4×3×2 mesh, which has only the transitions between bands.

```
  frequency dependent IMAGINARY DIELECTRIC FUNCTION (independent particle, no local field effects) density-density
     E(ev)      X         Y         Z
    0.100000  456.063189  565.844988    0.329379
    0.200000  559.927654  695.426367    0.473185
    0.300000  404.479059  504.203576    0.468130
    0.400000  230.581811  287.822649    0.433159
    0.500000  121.382829  147.126049    0.412937
    0.600000   62.360497   68.820175    0.415250
    0.700000   37.440244   33.464919    0.453499
    0.800000   35.471569   23.555362    0.549522
    0.900000   39.327417   25.501242    0.723915
    1.000000   34.739797   32.262367    0.992652
    1.100000   23.209171   37.074038    1.386679
    1.200000   13.999692   34.335008    1.925692
    1.300000   10.216092   26.945886    2.562601
    1.400000    9.485331   21.816815    3.227314
    1.500000    9.556621   20.144316    4.019187
    1.600000    9.793815   18.728581    5.272244
    1.700000   10.004658   16.143295    7.254389
    1.800000    9.799352   13.417863    9.691762
    1.900000    9.273335   11.396063   11.684745
    2.000000    8.840333   10.134010   12.673184
    2.100000    8.384781    9.381373   13.036078
    2.200000    7.683878    8.885981   13.090028
    2.300000    7.021330    8.696525   13.064483
    2.400000    6.710906    8.748159   13.824183
    2.500000    6.723033    8.713848   15.946716
    2.600000    6.853159    8.507909   19.049040
    2.700000    6.857436    8.310287   22.331356
    2.800000    6.619884    8.225618   25.046646
    2.900000    6.243936    8.212052   27.079105
    3.000000    5.911451    8.212878   28.999844
    3.100000    5.682406    8.219308   30.957867
    3.200000    5.498693    8.191589   32.025042
    3.300000    5.268332    7.988250   31.111490
    3.400000    4.876598    7.487950   28.252013
    3.500000    4.392440    6.755593   24.662913
    3.600000    4.084655    6.001482   21.605093
    3.700000    4.045952    5.387414   19.290510
    3.800000    4.150036    4.913913   17.189954
    3.900000    4.291897    4.537218   15.025614
    4.000000    4.379812    4.229393   12.916263
    4.100000    4.335404    3.923900   10.965646
    4.200000    4.225740    3.606399    9.171665
    4.300000    4.174355    3.355647    7.666085
    4.400000    4.193660    3.208321    6.612411
    4.500000    4.219779    3.117438    5.909224
    4.600000    4.232086    3.043648    5.315675
    4.700000    4.279286    2.995307    4.727588
    4.800000    4.374657    2.984418    4.212253
    4.900000    4.421262    2.999899    3.836681
    5.000000    4.321905    3.034483    3.555120
    5.100000    4.103168    3.096772    3.300574
    5.200000    3.896007    3.181279    3.074149
    5.300000    3.827767    3.242280    2.915114
    5.400000    3.882511    3.225709    2.830634
    5.500000    3.897951    3.136070    2.776676
    5.600000    3.769249    3.034375    2.709494
    5.700000    3.549170    2.962131    2.615245
    5.800000    3.327935    2.933694    2.496064
    5.900000    3.145537    2.953788    2.360896
    6.000000    2.995217    2.977015    2.232323
    6.100000    2.851850    2.934662    2.141538
    6.200000    2.710013    2.813200    2.095361
    6.300000    2.578574    2.665157    2.068488
    6.400000    2.463234    2.554747    2.036800
    6.500000    2.386308    2.501048    1.997690
    6.600000    2.367130    2.474048    1.966294
    6.700000    2.381296    2.441027    1.958113
    6.800000    2.395510    2.397969    1.967055
    6.900000    2.412092    2.353951    1.971690
    7.000000    2.442026    2.317413    1.958983
    7.100000    2.470229    2.307633    1.932897
    7.200000    2.482883    2.332421    1.912112
    7.300000    2.501864    2.362486    1.917176
    7.400000    2.543780    2.371822    1.946137
    7.500000    2.567718    2.360305    1.976509
    7.600000    2.516480    2.333921    2.000336
    7.700000    2.390683    2.306468    2.030745
    7.800000    2.243573    2.289882    2.074541
    7.900000    2.117653    2.270385    2.114103
    8.000000    2.021748    2.225515    2.112226
    8.100000    1.946879    2.165246    2.047524
    8.200000    1.876905    2.119270    1.945408
    8.300000    1.800524    2.086374    1.854036
    8.400000    1.715788    2.040499    1.789621
    8.500000    1.626942    1.973162    1.726994
    8.600000    1.549240    1.897230    1.644707
    8.700000    1.499925    1.821440    1.547550
    8.800000    1.475287    1.743658    1.451180
    8.900000    1.452664    1.665798    1.370506
    9.000000    1.418756    1.598456    1.311102
    9.100000    1.378341    1.541316    1.261899
    9.200000    1.332183    1.479600    1.208484
    9.300000    1.276128    1.409544    1.151430
    9.400000    1.218641    1.347490    1.102528
    9.500000    1.173007    1.308185    1.071703
    9.600000    1.142399    1.284086    1.057841
    9.700000    1.123051    1.256999    1.047841
    9.800000    1.107872    1.221241    1.031084
    9.900000    1.090940    1.182593    1.012380
   10.000000    1.076516    1.145152    1.003562
   10.100000    1.071962    1.109016    1.008366
   10.200000    1.075572    1.074856    1.018131
   10.300000    1.077702    1.042212    1.017172
   10.500000    1.044799    0.976171    0.966794
   11.000000    0.963142    0.841904    0.903475
   11.500000    0.859384    0.802190    0.828145
   12.000000    0.830957    0.779711    0.825014
   12.500000    0.806515    0.775683    0.804348
   13.000000    0.740966    0.739496    0.746893
   13.500000    0.711725    0.693612    0.724649
   14.000000    0.703664    0.695177    0.700887
   14.500000    0.721608    0.709827    0.666386
   15.000000    0.749189    0.673439    0.650825
   15.500000    0.759147    0.661054    0.633023
   16.000000    0.732496    0.630860    0.604238
   16.500000    0.625170    0.587237    0.611585
   17.000000    0.597179    0.577083    0.620528
   17.500000    0.581718    0.597557    0.629347
   18.000000    0.570005    0.608241    0.640964
   18.500000    0.570809    0.630551    0.618722
   19.000000    0.531409    0.623888    0.597615
   19.500000    0.513104    0.587799    0.599994
   20.000000    0.462766    0.530400    0.543096
   20.500000    0.432116    0.494055    0.516724
   21.000000    0.407199    0.461874    0.483640
   21.500000    0.380816    0.430912    0.431379
   22.000000    0.415749    0.436586    0.467264
```

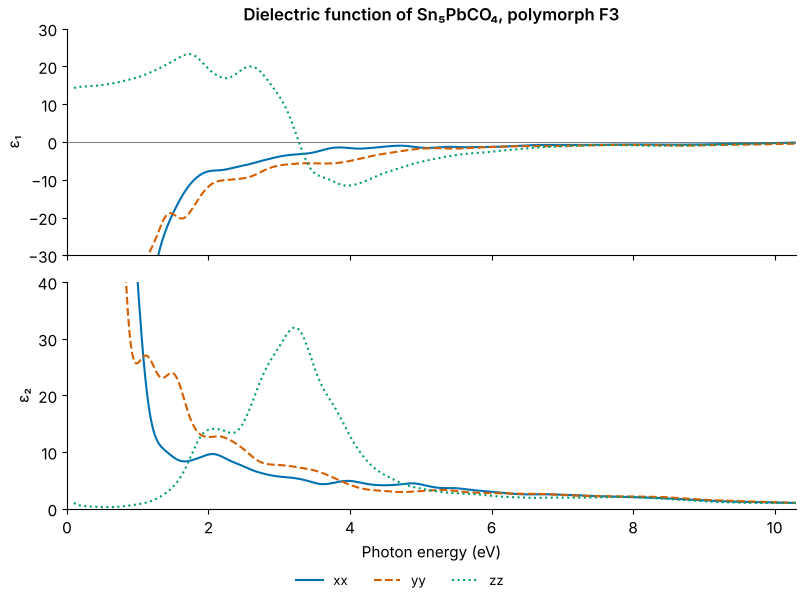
Ordering F3-1 (P1). The real (top) and imaginary (bottom) diagonal parts of the dielectric tensor from independent transitions in r²SCAN+rVV10, with the free electrons' term. It is drawn from 0.1 eV, with the scales cut.

The table gives the tensor that results, in the axes above, each value as a mean over 0.02 eV. The complex index is n + ik = √ε, the absorption coefficient is α = 4πk/λ, and the reflectance face on is |(√ε − 1)/(√ε + 1)|². In the table n, k and α are those of the mean of the tensor's diagonal, and R is the mean over its three principal polarisations.

| Energy (eV) | ε₁ xx | ε₁ yy | ε₁ zz | ε₂ xx | ε₂ yy | ε₂ zz | n | k | α (1/µm) | R (%) |
| --- | --- | --- | --- | --- | --- | --- | --- | --- | --- | --- |
| 0.2 | -247.96 | -102.41 | 14.62 | 476.19 | 546.34 | 0.54 | 11.113 | 15.343 | 31.10 | 71.8 |
| 0.3 | -184.28 | -120.57 | 14.73 | 279.44 | 360.70 | 0.42 | 8.297 | 12.867 | 39.12 | 71.1 |
| 0.4 | -141.05 | -111.23 | 14.88 | 167.50 | 246.66 | 0.35 | 6.328 | 10.917 | 44.26 | 70.5 |
| 0.5 | -100.29 | -102.91 | 15.08 | 108.76 | 190.13 | 0.31 | 5.249 | 9.500 | 48.15 | 69.9 |
| 0.6 | -69.19 | -111.24 | 15.35 | 82.81 | 146.25 | 0.30 | 4.426 | 8.638 | 52.53 | 69.3 |
| 0.7 | -53.07 | -112.63 | 15.71 | 75.08 | 94.24 | 0.33 | 3.570 | 7.921 | 56.20 | 69.2 |
| 0.8 | -52.11 | -92.19 | 16.13 | 70.02 | 50.21 | 0.43 | 2.824 | 7.120 | 57.73 | 69.9 |
| 0.9 | -56.80 | -63.16 | 16.60 | 57.76 | 29.20 | 0.59 | 2.313 | 6.309 | 57.55 | 70.5 |
| 1.0 | -56.78 | -41.98 | 17.14 | 39.91 | 25.71 | 0.78 | 1.983 | 5.581 | 56.56 | 70.0 |
| 1.1 | -49.17 | -32.15 | 17.79 | 24.01 | 27.01 | 1.03 | 1.761 | 4.927 | 54.93 | 69.4 |
| 1.2 | -38.32 | -27.91 | 18.57 | 14.94 | 25.81 | 1.41 | 1.632 | 4.306 | 52.38 | 69.2 |
| 1.3 | -29.26 | -23.43 | 19.46 | 11.47 | 23.43 | 1.99 | 1.654 | 3.717 | 48.98 | 68.3 |
| 1.4 | -23.19 | -19.52 | 20.40 | 10.14 | 23.38 | 2.80 | 1.840 | 3.290 | 46.68 | 66.8 |
| 1.5 | -18.84 | -19.08 | 21.43 | 9.14 | 23.90 | 3.88 | 1.998 | 3.080 | 46.83 | 66.2 |
| 1.6 | -15.18 | -20.22 | 22.50 | 8.47 | 21.59 | 5.47 | 2.037 | 2.907 | 47.15 | 66.0 |
| 1.7 | -12.18 | -19.47 | 23.22 | 8.39 | 17.49 | 7.81 | 2.093 | 2.682 | 46.21 | 65.2 |
| 1.8 | -9.99 | -16.81 | 22.89 | 8.69 | 14.39 | 10.63 | 2.237 | 2.512 | 45.82 | 63.5 |
| 1.9 | -8.52 | -13.97 | 21.28 | 9.15 | 12.99 | 12.93 | 2.376 | 2.459 | 47.36 | 61.3 |
| 2.0 | -7.77 | -11.82 | 19.32 | 9.57 | 12.66 | 13.93 | 2.446 | 2.464 | 49.95 | 59.3 |
| 2.1 | -7.55 | -10.61 | 17.87 | 9.60 | 12.76 | 14.09 | 2.455 | 2.474 | 52.67 | 58.2 |
| 2.2 | -7.41 | -10.17 | 17.02 | 9.14 | 12.67 | 13.85 | 2.419 | 2.457 | 54.79 | 57.8 |
| 2.3 | -7.05 | -10.01 | 17.06 | 8.51 | 12.16 | 13.42 | 2.384 | 2.383 | 55.56 | 57.5 |
| 2.4 | -6.60 | -9.83 | 18.17 | 7.98 | 11.41 | 13.67 | 2.409 | 2.287 | 55.63 | 57.5 |
| 2.5 | -6.22 | -9.61 | 19.47 | 7.47 | 10.47 | 15.35 | 2.488 | 2.230 | 56.52 | 57.9 |
| 2.6 | -5.78 | -9.14 | 19.97 | 6.91 | 9.40 | 18.19 | 2.579 | 2.230 | 58.76 | 58.3 |
| 2.7 | -5.25 | -8.33 | 19.19 | 6.46 | 8.48 | 21.49 | 2.660 | 2.282 | 62.45 | 58.1 |
| 2.8 | -4.75 | -7.41 | 17.22 | 6.13 | 7.96 | 24.42 | 2.705 | 2.373 | 67.34 | 57.4 |
| 2.9 | -4.30 | -6.68 | 14.74 | 5.86 | 7.78 | 26.64 | 2.714 | 2.473 | 72.69 | 56.5 |
| 3.0 | -3.87 | -6.22 | 12.10 | 5.67 | 7.72 | 28.61 | 2.710 | 2.583 | 78.55 | 55.9 |
| 3.1 | -3.56 | -5.96 | 8.75 | 5.57 | 7.62 | 30.65 | 2.679 | 2.727 | 85.67 | 55.8 |
| 3.2 | -3.35 | -5.80 | 4.09 | 5.43 | 7.44 | 31.93 | 2.583 | 2.891 | 93.78 | 56.0 |
| 3.3 | -3.21 | -5.68 | -1.26 | 5.23 | 7.24 | 31.26 | 2.406 | 3.028 | 101.29 | 56.4 |
| 3.4 | -3.04 | -5.62 | -5.72 | 4.92 | 7.02 | 28.48 | 2.180 | 3.090 | 106.48 | 56.8 |
| 3.5 | -2.72 | -5.65 | -8.24 | 4.56 | 6.75 | 24.82 | 1.964 | 3.065 | 108.74 | 56.7 |
| 3.6 | -2.22 | -5.70 | -9.23 | 4.34 | 6.35 | 21.76 | 1.805 | 2.996 | 109.33 | 56.0 |
| 3.7 | -1.74 | -5.70 | -9.90 | 4.41 | 5.85 | 19.58 | 1.692 | 2.940 | 110.24 | 55.3 |
| 3.8 | -1.48 | -5.59 | -10.77 | 4.65 | 5.28 | 17.57 | 1.578 | 2.905 | 111.87 | 55.4 |
| 3.9 | -1.47 | -5.36 | -11.45 | 4.87 | 4.72 | 15.23 | 1.446 | 2.861 | 113.10 | 56.2 |
| 4.0 | -1.63 | -5.02 | -11.54 | 4.91 | 4.21 | 12.84 | 1.311 | 2.790 | 113.11 | 57.0 |
| 4.1 | -1.76 | -4.61 | -11.13 | 4.73 | 3.79 | 10.75 | 1.193 | 2.694 | 111.94 | 57.3 |
| 4.2 | -1.73 | -4.16 | -10.48 | 4.47 | 3.49 | 9.04 | 1.098 | 2.581 | 109.87 | 56.9 |
| 4.3 | -1.57 | -3.73 | -9.68 | 4.27 | 3.31 | 7.67 | 1.032 | 2.461 | 107.27 | 55.8 |
| 4.4 | -1.38 | -3.37 | -8.84 | 4.16 | 3.20 | 6.65 | 0.995 | 2.349 | 104.76 | 54.5 |
| 4.5 | -1.20 | -3.06 | -8.12 | 4.14 | 3.11 | 5.90 | 0.973 | 2.253 | 102.77 | 53.2 |
| 4.6 | -1.06 | -2.77 | -7.52 | 4.18 | 3.01 | 5.25 | 0.957 | 2.168 | 101.10 | 52.1 |
| 4.7 | -0.99 | -2.47 | -6.93 | 4.30 | 2.96 | 4.65 | 0.950 | 2.089 | 99.51 | 51.1 |
| 4.8 | -1.06 | -2.18 | -6.31 | 4.45 | 2.97 | 4.16 | 0.953 | 2.023 | 98.43 | 50.1 |
| 4.9 | -1.28 | -1.95 | -5.74 | 4.47 | 3.03 | 3.82 | 0.955 | 1.976 | 98.14 | 49.4 |
| 5.0 | -1.51 | -1.79 | -5.27 | 4.30 | 3.11 | 3.57 | 0.945 | 1.936 | 98.09 | 48.8 |
| 5.1 | -1.58 | -1.68 | -4.85 | 4.02 | 3.20 | 3.33 | 0.930 | 1.890 | 97.68 | 48.2 |
| 5.2 | -1.50 | -1.64 | -4.47 | 3.77 | 3.28 | 3.12 | 0.921 | 1.840 | 96.99 | 47.4 |
| 5.3 | -1.36 | -1.68 | -4.10 | 3.65 | 3.32 | 2.95 | 0.921 | 1.797 | 96.53 | 46.7 |
| 5.4 | -1.29 | -1.75 | -3.77 | 3.64 | 3.26 | 2.83 | 0.919 | 1.764 | 96.57 | 46.1 |
| 5.5 | -1.33 | -1.76 | -3.48 | 3.62 | 3.12 | 2.74 | 0.909 | 1.736 | 96.79 | 45.8 |
| 5.6 | -1.39 | -1.69 | -3.23 | 3.50 | 2.98 | 2.67 | 0.895 | 1.704 | 96.72 | 45.3 |
| 5.7 | -1.39 | -1.58 | -3.03 | 3.34 | 2.89 | 2.61 | 0.883 | 1.668 | 96.38 | 44.5 |
| 5.8 | -1.35 | -1.48 | -2.88 | 3.21 | 2.82 | 2.53 | 0.874 | 1.634 | 96.03 | 43.8 |
| 5.9 | -1.32 | -1.38 | -2.75 | 3.11 | 2.78 | 2.42 | 0.865 | 1.601 | 95.76 | 43.1 |
| 6.0 | -1.30 | -1.31 | -2.58 | 3.00 | 2.77 | 2.28 | 0.855 | 1.569 | 95.39 | 42.6 |
| 6.1 | -1.26 | -1.26 | -2.38 | 2.87 | 2.75 | 2.16 | 0.845 | 1.533 | 94.79 | 41.9 |
| 6.2 | -1.20 | -1.22 | -2.18 | 2.74 | 2.71 | 2.09 | 0.840 | 1.496 | 94.03 | 41.0 |
| 6.3 | -1.10 | -1.17 | -2.01 | 2.64 | 2.67 | 2.04 | 0.839 | 1.460 | 93.23 | 39.8 |
| 6.4 | -1.00 | -1.11 | -1.86 | 2.57 | 2.65 | 1.99 | 0.842 | 1.426 | 92.50 | 38.7 |
| 6.5 | -0.90 | -1.08 | -1.70 | 2.53 | 2.65 | 1.94 | 0.850 | 1.396 | 91.98 | 37.5 |
| 6.6 | -0.82 | -1.07 | -1.54 | 2.53 | 2.64 | 1.92 | 0.861 | 1.373 | 91.85 | 36.4 |
| 6.7 | -0.79 | -1.08 | -1.40 | 2.55 | 2.61 | 1.93 | 0.870 | 1.358 | 92.22 | 35.5 |
| 6.8 | -0.79 | -1.09 | -1.29 | 2.54 | 2.56 | 1.96 | 0.873 | 1.348 | 92.87 | 34.9 |
| 6.9 | -0.79 | -1.08 | -1.22 | 2.51 | 2.49 | 1.97 | 0.870 | 1.337 | 93.48 | 34.5 |
| 7.0 | -0.79 | -1.06 | -1.16 | 2.47 | 2.42 | 1.97 | 0.864 | 1.323 | 93.83 | 34.2 |
| 7.1 | -0.80 | -1.01 | -1.09 | 2.43 | 2.35 | 1.94 | 0.859 | 1.305 | 93.91 | 33.7 |
| 7.2 | -0.80 | -0.96 | -1.00 | 2.38 | 2.30 | 1.93 | 0.857 | 1.286 | 93.88 | 33.0 |
| 7.3 | -0.79 | -0.92 | -0.92 | 2.32 | 2.27 | 1.94 | 0.858 | 1.269 | 93.91 | 32.3 |
| 7.4 | -0.77 | -0.88 | -0.86 | 2.27 | 2.24 | 1.98 | 0.861 | 1.255 | 94.15 | 31.7 |
| 7.5 | -0.75 | -0.84 | -0.83 | 2.23 | 2.21 | 2.01 | 0.863 | 1.246 | 94.68 | 31.3 |
| 7.6 | -0.74 | -0.81 | -0.81 | 2.18 | 2.19 | 2.03 | 0.863 | 1.237 | 95.32 | 31.0 |
| 7.7 | -0.73 | -0.78 | -0.80 | 2.14 | 2.19 | 2.05 | 0.864 | 1.230 | 96.02 | 30.7 |
| 7.8 | -0.71 | -0.77 | -0.80 | 2.09 | 2.19 | 2.08 | 0.864 | 1.227 | 97.01 | 30.6 |
| 7.9 | -0.69 | -0.77 | -0.84 | 2.06 | 2.18 | 2.10 | 0.860 | 1.228 | 98.34 | 30.8 |
| 8.0 | -0.68 | -0.78 | -0.91 | 2.03 | 2.16 | 2.08 | 0.850 | 1.230 | 99.73 | 31.1 |
| 8.1 | -0.67 | -0.79 | -0.97 | 2.00 | 2.14 | 2.02 | 0.836 | 1.229 | 100.89 | 31.5 |
| 8.2 | -0.68 | -0.80 | -1.00 | 1.97 | 2.13 | 1.93 | 0.821 | 1.225 | 101.84 | 31.9 |
| 8.3 | -0.70 | -0.83 | -1.00 | 1.94 | 2.11 | 1.84 | 0.804 | 1.221 | 102.73 | 32.3 |
| 8.4 | -0.72 | -0.88 | -0.99 | 1.88 | 2.08 | 1.78 | 0.785 | 1.217 | 103.59 | 32.8 |
| 8.5 | -0.74 | -0.93 | -0.98 | 1.81 | 2.01 | 1.71 | 0.762 | 1.210 | 104.20 | 33.4 |
| 8.6 | -0.74 | -0.95 | -0.98 | 1.73 | 1.92 | 1.64 | 0.736 | 1.196 | 104.24 | 33.8 |
| 8.7 | -0.71 | -0.95 | -0.96 | 1.66 | 1.83 | 1.55 | 0.713 | 1.177 | 103.77 | 34.0 |
| 8.8 | -0.68 | -0.94 | -0.94 | 1.60 | 1.74 | 1.47 | 0.694 | 1.156 | 103.11 | 34.1 |
| 8.9 | -0.67 | -0.92 | -0.90 | 1.55 | 1.66 | 1.38 | 0.675 | 1.134 | 102.28 | 34.1 |
| 9.0 | -0.66 | -0.88 | -0.85 | 1.48 | 1.58 | 1.31 | 0.658 | 1.109 | 101.12 | 33.9 |
| 9.1 | -0.63 | -0.84 | -0.79 | 1.41 | 1.52 | 1.25 | 0.645 | 1.081 | 99.72 | 33.5 |
| 9.2 | -0.59 | -0.79 | -0.74 | 1.35 | 1.48 | 1.19 | 0.637 | 1.054 | 98.31 | 32.9 |
| 9.3 | -0.54 | -0.77 | -0.68 | 1.30 | 1.45 | 1.14 | 0.630 | 1.029 | 97.01 | 32.3 |
| 9.4 | -0.50 | -0.75 | -0.61 | 1.26 | 1.41 | 1.10 | 0.625 | 1.005 | 95.76 | 31.6 |
| 9.5 | -0.46 | -0.73 | -0.55 | 1.23 | 1.35 | 1.07 | 0.620 | 0.981 | 94.49 | 30.9 |
| 9.6 | -0.42 | -0.70 | -0.49 | 1.20 | 1.30 | 1.05 | 0.618 | 0.958 | 93.21 | 30.1 |
| 9.7 | -0.38 | -0.67 | -0.44 | 1.17 | 1.26 | 1.03 | 0.616 | 0.936 | 91.98 | 29.3 |
| 9.8 | -0.34 | -0.64 | -0.39 | 1.15 | 1.22 | 1.01 | 0.617 | 0.914 | 90.83 | 28.5 |
| 9.9 | -0.32 | -0.61 | -0.33 | 1.13 | 1.18 | 1.01 | 0.617 | 0.895 | 89.81 | 27.7 |
| 10.0 | -0.30 | -0.58 | -0.29 | 1.10 | 1.14 | 1.01 | 0.618 | 0.877 | 88.88 | 27.0 |
| 10.1 | -0.26 | -0.55 | -0.26 | 1.07 | 1.10 | 1.02 | 0.617 | 0.858 | 87.86 | 26.3 |
| 10.2 | -0.22 | -0.51 | -0.24 | 1.04 | 1.05 | 1.02 | 0.619 | 0.839 | 86.78 | 25.6 |
| 10.5 | -0.13 | -0.39 | -0.21 | 1.01 | 0.99 | 0.98 | 0.625 | 0.795 | 84.64 | 23.7 |
| 11.0 | -0.06 | -0.25 | -0.08 | 0.97 | 0.88 | 0.90 | 0.631 | 0.727 | 81.08 | 21.0 |
| 11.5 | 0.04 | -0.08 | 0.03 | 0.85 | 0.81 | 0.82 | 0.642 | 0.645 | 75.13 | 17.5 |
| 12.0 | 0.13 | 0.02 | 0.13 | 0.80 | 0.79 | 0.81 | 0.670 | 0.598 | 72.69 | 14.9 |
| 12.5 | 0.21 | 0.12 | 0.18 | 0.78 | 0.74 | 0.82 | 0.696 | 0.559 | 70.88 | 12.8 |
| 13.0 | 0.30 | 0.18 | 0.23 | 0.74 | 0.73 | 0.74 | 0.712 | 0.520 | 68.52 | 11.1 |
| 13.5 | 0.35 | 0.27 | 0.28 | 0.73 | 0.72 | 0.73 | 0.736 | 0.492 | 67.35 | 9.6 |
| 14.0 | 0.42 | 0.31 | 0.33 | 0.72 | 0.71 | 0.70 | 0.756 | 0.469 | 66.50 | 8.5 |
| 14.5 | 0.45 | 0.33 | 0.38 | 0.74 | 0.72 | 0.66 | 0.771 | 0.457 | 67.15 | 7.9 |
| 15.0 | 0.45 | 0.35 | 0.41 | 0.75 | 0.66 | 0.65 | 0.776 | 0.442 | 67.24 | 7.4 |
| 15.5 | 0.45 | 0.40 | 0.44 | 0.75 | 0.65 | 0.63 | 0.786 | 0.431 | 67.78 | 6.9 |
| 16.0 | 0.39 | 0.41 | 0.49 | 0.73 | 0.64 | 0.60 | 0.778 | 0.421 | 68.29 | 6.8 |
| 16.5 | 0.41 | 0.44 | 0.53 | 0.64 | 0.60 | 0.61 | 0.783 | 0.393 | 65.73 | 6.1 |
| 17.0 | 0.43 | 0.47 | 0.55 | 0.60 | 0.57 | 0.62 | 0.792 | 0.378 | 65.07 | 5.6 |
| 17.5 | 0.48 | 0.54 | 0.56 | 0.56 | 0.59 | 0.63 | 0.812 | 0.366 | 64.92 | 5.0 |
| 18.0 | 0.49 | 0.53 | 0.54 | 0.57 | 0.60 | 0.63 | 0.811 | 0.370 | 67.45 | 5.1 |
| 18.5 | 0.51 | 0.54 | 0.54 | 0.57 | 0.64 | 0.62 | 0.818 | 0.373 | 69.90 | 5.0 |
| 19.0 | 0.48 | 0.49 | 0.53 | 0.55 | 0.64 | 0.61 | 0.799 | 0.375 | 72.14 | 5.4 |
| 19.5 | 0.48 | 0.45 | 0.50 | 0.50 | 0.58 | 0.59 | 0.780 | 0.358 | 70.83 | 5.4 |
| 20.0 | 0.50 | 0.45 | 0.51 | 0.47 | 0.53 | 0.54 | 0.774 | 0.331 | 67.14 | 5.0 |
| 20.5 | 0.51 | 0.48 | 0.51 | 0.43 | 0.50 | 0.52 | 0.774 | 0.314 | 65.16 | 4.6 |
| 21.0 | 0.54 | 0.48 | 0.50 | 0.40 | 0.46 | 0.48 | 0.767 | 0.292 | 62.09 | 4.4 |
| 21.5 | 0.59 | 0.52 | 0.54 | 0.38 | 0.43 | 0.43 | 0.787 | 0.263 | 57.22 | 3.5 |
| 22.0 | 0.62 | 0.54 | 0.57 | 0.41 | 0.43 | 0.45 | 0.806 | 0.265 | 58.99 | 3.3 |

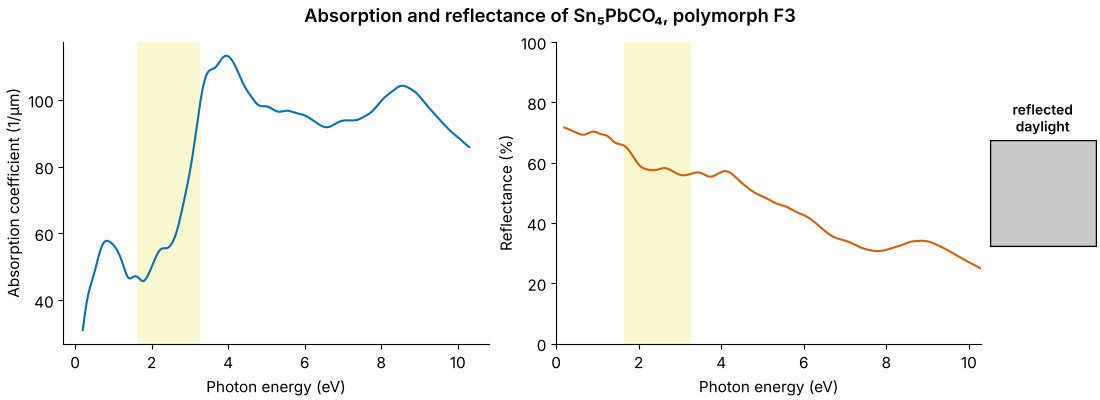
Ordering F3-1 (P1). The absorption coefficient of the mean permittivity (left), and the reflectance face on as a mean over polarisations, smoothed by 0.05 eV (middle). Yellow marks the visible range. The square is the colour of reflected daylight.

Reflected daylight has the CIELAB coordinates L* 81, a* 1, b* 0, which is light grey.

These are the most prominent peaks of the mean ε₂ between bands below 10 eV, after smoothing by 0.1 eV.

| Energy (eV) | ε₂ |
| --- | --- |
| 3.18 | 14.59 |

#### Energy loss and films

A fast electron loses energy in proportion to −Im(1/ε), which peaks at a plasmon, where ε₁ passes through zero. A peak at which ε₁ stays far from zero comes from transitions between bands, and the main plasmon can lie above the range shown. Local fields, which are left out, move such peaks.

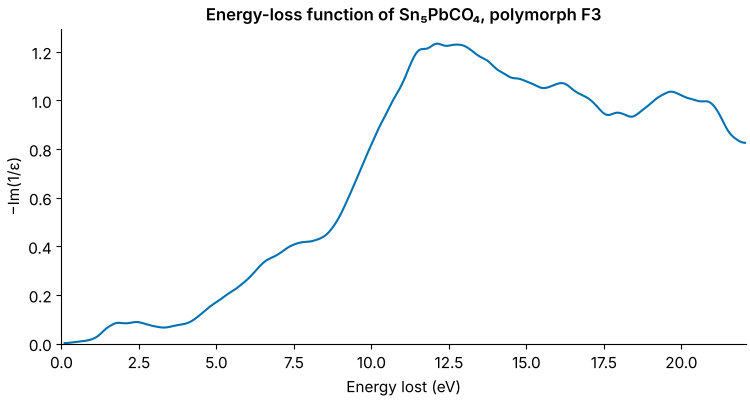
Ordering F3-1 (P1). The loss function of the mean permittivity, as fast electrons would see it at small angles, smoothed by 0.1 eV.

| Peak (eV) | −Im(1/ε) | ε₁ there | ε₂ there |
| --- | --- | --- | --- |
| 12.12 | 1.23 | 0.12 | 0.79 |

A free-standing film of thickness d passes the share |(1 − r²) e^(iδ) / (1 − r² e^(2iδ))|² of the light, with r = (√ε − 1)/(√ε + 1) and δ = 2π √ε d/λ. The table gives it in %, for the mean permittivity.

| Wavelength (nm) | 5 nm | 20 nm | 50 nm |
| --- | --- | --- | --- |
| 193 | 67.9 | 20.9 | 1.5 |
| 248 | 62.9 | 16.4 | 1.0 |
| 355 | 40.4 | 6.6 | 0.3 |
| 405 | 41.1 | 8.9 | 0.9 |
| 486 | 53.7 | 16.4 | 3.3 |
| 589 | 57.0 | 18.5 | 4.0 |
| 656 | 61.1 | 21.8 | 5.4 |
| 1064 | 63.6 | 19.5 | 3.3 |
| 1550 | 45.8 | 9.1 | 1.2 |
| 2500 | 35.2 | 6.3 | 1.0 |

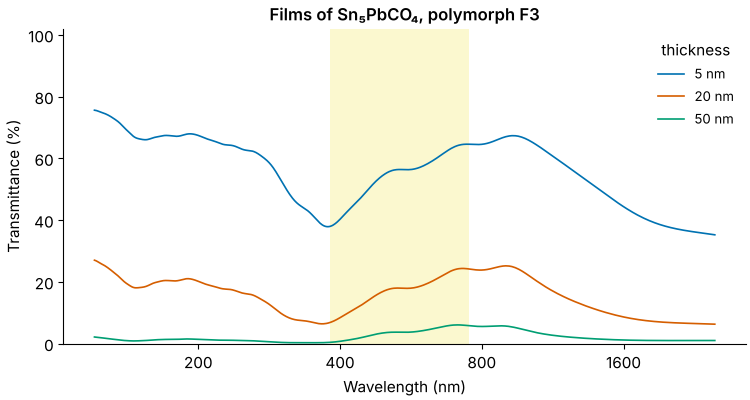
Ordering F3-1 (P1). The transmittance of free-standing films of fine grains. Yellow marks the visible range.

#### Error bars

Each value was found again on each mesh alone. Its error bar is their standard deviation. The meshes are close to each other, and all have the same count along a₃, so that covers only part of the sampling's error, and not the smearing, the functional or the assumed damping. Every mesh has the carriers' plasma energies, whose own error is left out.

|  | Value | 3×2×2 | 3×3×2 | 4×3×2 | ± |
| --- | --- | --- | --- | --- | --- |
| Plasma edge along x, where ε₁ first rises through zero (eV) | 11.37 | 11.66 | 10.29 | 11.46 | 0.74 |
| Plasma edge along y, where ε₁ first rises through zero (eV) | 11.87 | 0.22 | 11.47 | 0.11 | 6.53 |
| Reflectance at 193 nm (%) | 38.4 | 39.1 | 35.8 | 40.3 | 2.3 |
| Reflectance at 450 nm (%) | 57.7 | 63.1 | 51.6 | 57.0 | 5.8 |
| Reflectance at 589 nm (%) | 58.2 | 59.2 | 52.8 | 63.0 | 5.1 |
| Reflectance at 1550 nm (%) | 69.9 | 71.1 | 65.1 | 72.4 | 3.9 |

### Ordering F3-22 (P1)

#### Set-up

The cell has 44 atoms, and these vectors in Å, which fix the axes x, y and z and all fractional coordinates: a₁ = (7.9410, 0.0000, 0.0000); a₂ = (-0.0369, 8.2469, 0.0000); a₃ = (-1.6993, -1.9028, 14.2971). The ground state is that of r²SCAN+rVV10 in VASP, at 600 eV on a 4×4×3 mesh, with 456 valence electrons.

```
       N       E                     dE             d eps       ncg     rms          rms(c)
DAV:   1    -0.878800829310E+03   -0.87880E+03   -0.16540E+01 26776   0.745E+01    0.515E+00
DAV:   2    -0.875708654912E+03    0.30922E+01   -0.11981E+01 27760   0.400E+01    0.260E+00
DAV:   3    -0.875500882698E+03    0.20777E+00   -0.27960E+00 27432   0.291E+01    0.165E+00
DAV:   4    -0.875542365061E+03   -0.41482E-01   -0.13058E+00 27552   0.166E+01    0.122E+00
DAV:   5    -0.875556663105E+03   -0.14298E-01   -0.26834E-01 26976   0.650E+00    0.696E-01
DAV:   6    -0.875557852637E+03   -0.11895E-02   -0.86754E-02 26736   0.392E+00    0.295E-01
DAV:   7    -0.875558606195E+03   -0.75356E-03   -0.28814E-02 26184   0.234E+00    0.199E-01
DAV:   8    -0.875559179781E+03   -0.57359E-03   -0.11921E-02 26496   0.111E+00    0.157E-01
DAV:   9    -0.875559274404E+03   -0.94623E-04   -0.23983E-03 25296   0.684E-01    0.122E-01
DAV:  10    -0.875558805595E+03    0.46881E-03   -0.78943E-04 25032   0.407E-01    0.331E-02
DAV:  11    -0.875558588013E+03    0.21758E-03   -0.29841E-04 22608   0.254E-01    0.138E-02
DAV:  12    -0.875558547907E+03    0.40106E-04   -0.30802E-05 11528   0.105E-01    0.757E-03
DAV:  13    -0.875558524268E+03    0.23639E-04   -0.11218E-05 10320   0.791E-02    0.231E-03
DAV:  14    -0.875558514929E+03    0.93390E-05   -0.13319E-05 10160   0.631E-02
   1 F= -.87555851E+03 E0= -.87553359E+03  d E =-.498522E-01
```

Its density was then held while many empty bands were found on other meshes. ε₂ is the sum of the squared dipoles of all the vertical transitions at each energy, broadened by Gaussians of 0.2 eV, and ε₁ follows from it by the Kramers–Kronig relation. This treats electrons and holes as independent, so it has no excitons, no local fields and no transitions that need a phonon. These are the optical run's main settings.

```
ENCUT = 600
NBANDS = 491
ISMEAR = 0
SIGMA = 0.2
METAGGA = R2SCAN
LUSE_VDW = True
BPARAM = 11.95
CPARAM = 0.0093
ICHARG = 11
LOPTICS = True
OMEGAMAX = 120
NEDOS = 12001
CSHIFT = 0.01
```

#### Convergence

Bands cross the Fermi level, so there is no gap, and the free electrons screen light with a plasma energy ωp, which their velocities at the Fermi level set. The run has no spin. Magnetic order or a larger cell, which it doesn't allow, could open a gap. A run is complete up to its top band's lowest level, measured from the Fermi level, and VASP rounds the number of bands up to suit its processors.

On the 3×2×2 mesh VASP gives this tensor of ωp², in eV²:

```
 plasma frequency squared (from intraband transitions)
       3.001      -0.301      -0.004
      -0.301       0.417      -0.000
      -0.004      -0.000       0.001
```

On the 3×3×2 mesh VASP gives this tensor of ωp², in eV²:

```
 plasma frequency squared (from intraband transitions)
      16.392       0.011       0.004
       0.011       4.384       0.009
       0.004       0.009       0.007
```

On the 4×3×2 mesh VASP gives this tensor of ωp², in eV²:

```
 plasma frequency squared (from intraband transitions)
      25.224      -1.232       0.015
      -1.232      27.430       0.014
       0.015       0.014       0.015
```

| Mesh | Distinct points | Bands | Complete to (eV) | ωp² along x (eV²) | Along y | Along z |
| --- | --- | --- | --- | --- | --- | --- |
| 3×2×2 | 8 | 496 | 22.12 | 3.00 | 0.42 | 0.00 |
| 3×3×2 | 10 | 496 | 21.95 | 16.39 | 4.38 | 0.01 |
| 4×3×2 | 14 | 496 | 21.94 | 25.22 | 27.43 | 0.01 |

A metal's sums are rough, so the meshes are averaged. The free electrons add −ωp² / (ω (ω + iγ)) to the tensor, with an assumed damping γ of 0.1 eV. VASP's mean ωp² is 8.541 eV², whose root is 2.92 eV.

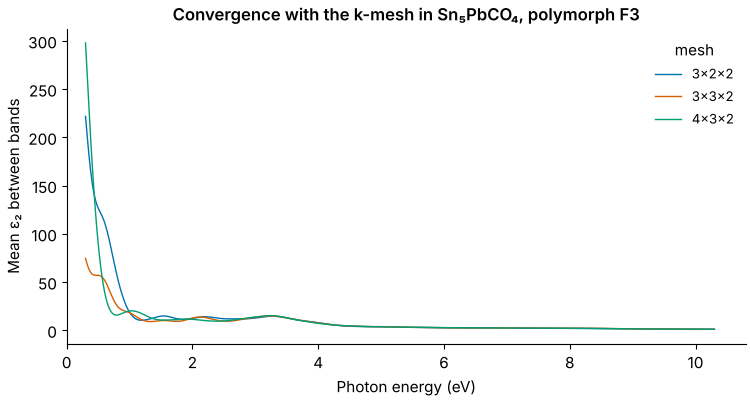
Ordering F3-22 (P1). The mean ε₂ of transitions between bands on each k-mesh, as calculated, with no shift and no further smoothing.

#### The spectrum

 These are rows of VASP's imaginary part, every 0.1 eV and then every 0.5, on the 4×3×2 mesh, which has only the transitions between bands.

```
  frequency dependent IMAGINARY DIELECTRIC FUNCTION (independent particle, no local field effects) density-density
     E(ev)      X         Y         Z
    0.100000  423.355171  496.074999    0.206988
    0.200000  549.589377  615.631303    0.321378
    0.300000  429.136884  464.058629    0.357641
    0.400000  251.352630  283.773958    0.368265
    0.500000  120.585934  151.630089    0.359009
    0.600000   52.532211   69.433059    0.330256
    0.700000   28.444757   30.662371    0.315991
    0.800000   28.417838   18.315350    0.361283
    0.900000   35.427993   18.062892    0.499752
    1.000000   35.346251   24.013514    0.752105
    1.100000   26.256313   31.197799    1.156282
    1.200000   16.591485   33.039644    1.737874
    1.300000   11.488273   28.026980    2.404016
    1.400000    9.861994   21.769907    3.004049
    1.500000    9.526065   18.779933    3.587748
    1.600000    9.499177   17.814722    4.536014
    1.700000    9.594479   16.459853    6.341251
    1.800000    9.681004   14.810818    8.975012
    1.900000    9.539712   13.535990   11.377229
    2.000000    9.124966   12.442959   12.393312
    2.100000    8.529086   11.341946   12.266523
    2.200000    7.880355   10.211275   12.021263
    2.300000    7.414310    9.186482   12.127237
    2.400000    7.143686    8.435856   12.699207
    2.500000    6.832199    7.885302   14.067278
    2.600000    6.456377    7.503522   16.574078
    2.700000    6.095201    7.382442   19.926571
    2.800000    5.789681    7.428413   23.172278
    2.900000    5.712184    7.456168   25.706564
    3.000000    5.904539    7.483596   27.866057
    3.100000    6.037485    7.626762   30.018180
    3.200000    5.848523    7.869402   31.671243
    3.300000    5.419210    8.021734   31.792257
    3.400000    4.904384    7.871046   29.864809
    3.500000    4.433746    7.372864   26.710903
    3.600000    4.171998    6.650223   23.594557
    3.700000    4.175021    5.905570   20.817038
    3.800000    4.303277    5.270146   18.061867
    3.900000    4.376214    4.729002   15.322206
    4.000000    4.333082    4.263591   12.910499
    4.100000    4.229841    3.891730   10.967211
    4.200000    4.157581    3.608595    9.346459
    4.300000    4.150965    3.401034    7.966483
    4.400000    4.153312    3.254943    6.915971
    4.500000    4.101754    3.158476    6.174045
    4.600000    4.024905    3.104144    5.534998
    4.700000    4.022095    3.059034    4.860866
    4.800000    4.157142    2.997909    4.216927
    4.900000    4.363860    2.945356    3.721983
    5.000000    4.440446    2.920627    3.391347
    5.100000    4.251960    2.916855    3.166964
    5.200000    3.931939    2.939608    2.994256
    5.300000    3.715167    2.997774    2.845601
    5.400000    3.673615    3.069872    2.723497
    5.500000    3.729394    3.104602    2.639889
    5.600000    3.757127    3.070148    2.587636
    5.700000    3.649598    2.997666    2.529560
    5.800000    3.416502    2.942581    2.432731
    5.900000    3.174680    2.930223    2.318118
    6.000000    3.008437    2.951651    2.227287
    6.100000    2.896022    2.965605    2.162563
    6.200000    2.785100    2.927042    2.108148
    6.300000    2.667694    2.832813    2.059047
    6.400000    2.560429    2.717673    2.012111
    6.500000    2.477509    2.620050    1.966050
    6.600000    2.418872    2.552348    1.931094
    6.700000    2.373684    2.502631    1.918561
    6.800000    2.340174    2.462795    1.920727
    6.900000    2.331403    2.430960    1.918701
    7.000000    2.355684    2.399704    1.906596
    7.100000    2.389213    2.366864    1.898707
    7.200000    2.398070    2.338777    1.908267
    7.300000    2.397725    2.321264    1.928418
    7.400000    2.430668    2.321576    1.948622
    7.500000    2.481681    2.342113    1.970850
    7.600000    2.485835    2.363991    2.001906
    7.700000    2.406193    2.353271    2.043859
    7.800000    2.266555    2.304136    2.089785
    7.900000    2.126246    2.250738    2.122997
    8.000000    2.030375    2.212736    2.124552
    8.100000    1.971234    2.179253    2.088140
    8.200000    1.901292    2.135890    2.020655
    8.300000    1.797713    2.070966    1.933156
    8.400000    1.689391    1.992466    1.837740
    8.500000    1.607499    1.923928    1.739554
    8.600000    1.547518    1.869472    1.635058
    8.700000    1.491488    1.814250    1.528801
    8.800000    1.435876    1.746343    1.438527
    8.900000    1.388109    1.666644    1.372841
    9.000000    1.350628    1.584862    1.318059
    9.100000    1.314703    1.504412    1.257012
    9.200000    1.271135    1.425121    1.191182
    9.300000    1.224573    1.359839    1.134594
    9.400000    1.189026    1.323811    1.093805
    9.500000    1.169103    1.309476    1.065780
    9.600000    1.153708    1.291179    1.044799
    9.700000    1.131208    1.254408    1.025681
    9.800000    1.102910    1.207944    1.007403
    9.900000    1.078425    1.167005    0.991335
   10.000000    1.068007    1.135799    0.980815
   10.100000    1.072219    1.107221    0.978897
   10.200000    1.076181    1.072508    0.982484
   10.300000    1.066133    1.031374    0.986642
   10.500000    1.016395    0.967400    0.973814
   11.000000    0.946136    0.819978    0.862074
   11.500000    0.860755    0.765512    0.821298
   12.000000    0.818500    0.775233    0.814420
   12.500000    0.789071    0.774566    0.798388
   13.000000    0.731216    0.735345    0.747437
   13.500000    0.704720    0.678301    0.735182
   14.000000    0.708522    0.691219    0.689453
   14.500000    0.693819    0.694218    0.656373
   15.000000    0.752599    0.669535    0.643928
   15.500000    0.755157    0.645848    0.620821
   16.000000    0.705050    0.633740    0.598408
   16.500000    0.609720    0.593048    0.619339
   17.000000    0.592195    0.575180    0.603601
   17.500000    0.566232    0.587003    0.630612
   18.000000    0.573446    0.590518    0.629155
   18.500000    0.568517    0.626182    0.617378
   19.000000    0.519281    0.610253    0.592618
   19.500000    0.502527    0.580084    0.590507
   20.000000    0.456775    0.517519    0.535539
   20.500000    0.427149    0.494880    0.514699
   21.000000    0.403700    0.461771    0.476267
   21.500000    0.387926    0.437739    0.429843
```

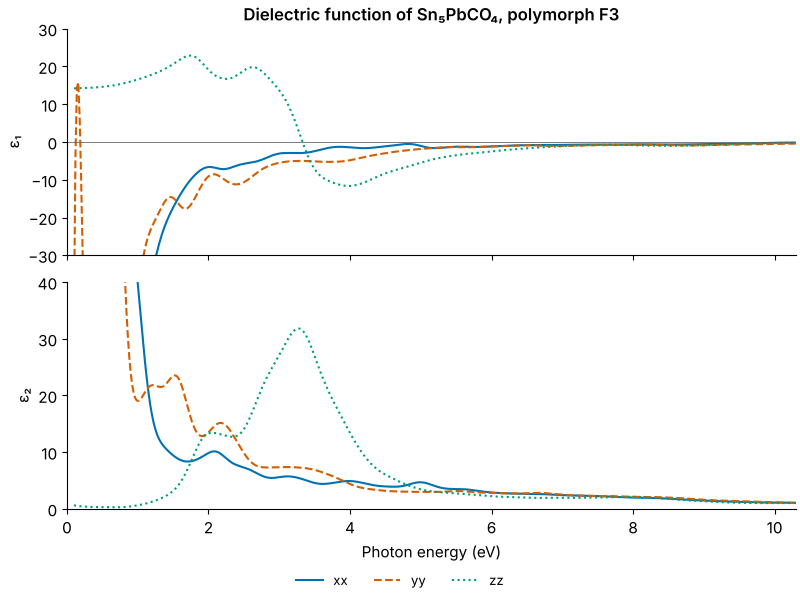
Ordering F3-22 (P1). The real (top) and imaginary (bottom) diagonal parts of the dielectric tensor from independent transitions in r²SCAN+rVV10, with the free electrons' term. It is drawn from 0.1 eV, with the scales cut.

The table gives the tensor that results, in the axes above, each value as a mean over 0.02 eV. The complex index is n + ik = √ε, the absorption coefficient is α = 4πk/λ, and the reflectance face on is |(√ε − 1)/(√ε + 1)|². In the table n, k and α are those of the mean of the tensor's diagonal, and R is the mean over its three principal polarisations.

| Energy (eV) | ε₁ xx | ε₁ yy | ε₁ zz | ε₂ xx | ε₂ yy | ε₂ zz | n | k | α (1/µm) | R (%) |
| --- | --- | --- | --- | --- | --- | --- | --- | --- | --- | --- |
| 0.2 | -155.32 | -9.41 | 14.27 | 489.28 | 530.85 | 0.42 | 12.118 | 14.036 | 28.45 | 70.8 |
| 0.3 | -163.97 | -86.40 | 14.31 | 310.22 | 368.93 | 0.34 | 8.975 | 12.619 | 38.37 | 70.5 |
| 0.4 | -151.85 | -98.26 | 14.43 | 180.11 | 250.03 | 0.30 | 6.520 | 11.003 | 44.61 | 70.3 |
| 0.5 | -113.84 | -94.88 | 14.59 | 102.62 | 191.61 | 0.28 | 5.141 | 9.547 | 48.38 | 70.0 |
| 0.6 | -76.19 | -107.85 | 14.81 | 68.40 | 148.33 | 0.27 | 4.202 | 8.606 | 52.34 | 69.6 |
| 0.7 | -52.51 | -113.17 | 15.11 | 57.97 | 94.21 | 0.26 | 3.258 | 7.798 | 55.32 | 69.3 |
| 0.8 | -43.34 | -93.76 | 15.52 | 55.37 | 47.27 | 0.30 | 2.507 | 6.842 | 55.48 | 69.4 |
| 0.9 | -43.97 | -64.15 | 16.00 | 50.78 | 24.09 | 0.42 | 2.115 | 5.932 | 54.11 | 69.9 |
| 1.0 | -46.26 | -41.18 | 16.54 | 39.82 | 19.02 | 0.61 | 1.899 | 5.219 | 52.90 | 69.6 |
| 1.1 | -43.09 | -28.45 | 17.14 | 26.27 | 20.52 | 0.87 | 1.728 | 4.596 | 51.24 | 68.4 |
| 1.2 | -35.09 | -22.50 | 17.82 | 16.68 | 21.80 | 1.22 | 1.654 | 3.999 | 48.64 | 67.4 |
| 1.3 | -27.13 | -18.66 | 18.60 | 12.35 | 21.52 | 1.67 | 1.711 | 3.463 | 45.62 | 66.3 |
| 1.4 | -21.45 | -15.36 | 19.51 | 10.58 | 22.00 | 2.27 | 1.898 | 3.060 | 43.43 | 64.7 |
| 1.5 | -17.37 | -14.81 | 20.62 | 9.42 | 23.44 | 3.15 | 2.092 | 2.869 | 43.62 | 64.0 |
| 1.6 | -14.00 | -16.87 | 21.84 | 8.62 | 22.41 | 4.60 | 2.150 | 2.762 | 44.80 | 64.0 |
| 1.7 | -11.15 | -17.56 | 22.75 | 8.33 | 18.24 | 6.86 | 2.160 | 2.579 | 44.44 | 63.5 |
| 1.8 | -8.90 | -15.14 | 22.63 | 8.52 | 14.28 | 9.71 | 2.278 | 2.379 | 43.40 | 61.8 |
| 1.9 | -7.32 | -11.60 | 21.14 | 9.10 | 12.83 | 12.16 | 2.462 | 2.307 | 44.43 | 58.8 |
| 2.0 | -6.64 | -9.12 | 19.08 | 9.84 | 13.49 | 13.29 | 2.585 | 2.361 | 47.86 | 56.3 |
| 2.1 | -6.86 | -8.61 | 17.55 | 10.11 | 14.76 | 13.34 | 2.593 | 2.456 | 52.27 | 55.8 |
| 2.2 | -7.19 | -9.64 | 16.80 | 9.43 | 15.08 | 13.04 | 2.501 | 2.503 | 55.81 | 56.6 |
| 2.3 | -6.91 | -10.83 | 16.81 | 8.39 | 13.92 | 12.73 | 2.385 | 2.449 | 57.09 | 57.4 |
| 2.4 | -6.26 | -11.22 | 17.62 | 7.70 | 11.91 | 12.85 | 2.331 | 2.321 | 56.45 | 57.7 |
| 2.5 | -5.78 | -10.67 | 18.91 | 7.29 | 9.84 | 14.04 | 2.371 | 2.191 | 55.51 | 58.0 |
| 2.6 | -5.46 | -9.41 | 19.77 | 6.79 | 8.27 | 16.52 | 2.478 | 2.123 | 55.96 | 58.2 |
| 2.7 | -5.04 | -7.95 | 19.42 | 6.15 | 7.48 | 19.66 | 2.593 | 2.140 | 58.57 | 57.7 |
| 2.8 | -4.35 | -6.79 | 17.92 | 5.61 | 7.29 | 22.55 | 2.673 | 2.210 | 62.72 | 56.3 |
| 2.9 | -3.58 | -6.02 | 15.92 | 5.43 | 7.29 | 24.91 | 2.723 | 2.304 | 67.72 | 54.5 |
| 3.0 | -3.07 | -5.52 | 13.68 | 5.57 | 7.33 | 27.13 | 2.752 | 2.424 | 73.72 | 53.4 |
| 3.1 | -2.92 | -5.22 | 10.77 | 5.71 | 7.36 | 29.43 | 2.745 | 2.580 | 81.08 | 53.4 |
| 3.2 | -2.94 | -5.07 | 6.67 | 5.63 | 7.33 | 31.31 | 2.675 | 2.758 | 89.44 | 53.9 |
| 3.3 | -2.95 | -5.01 | 1.53 | 5.33 | 7.25 | 31.73 | 2.528 | 2.921 | 97.71 | 54.7 |
| 3.4 | -2.79 | -5.04 | -3.51 | 4.92 | 7.10 | 30.07 | 2.319 | 3.026 | 104.29 | 55.2 |
| 3.5 | -2.44 | -5.15 | -7.17 | 4.55 | 6.85 | 26.93 | 2.094 | 3.050 | 108.20 | 55.2 |
| 3.6 | -1.96 | -5.24 | -9.22 | 4.38 | 6.47 | 23.56 | 1.902 | 3.015 | 110.01 | 54.7 |
| 3.7 | -1.54 | -5.27 | -10.32 | 4.45 | 6.02 | 20.63 | 1.750 | 2.962 | 111.08 | 54.3 |
| 3.8 | -1.31 | -5.25 | -11.04 | 4.64 | 5.50 | 18.11 | 1.617 | 2.912 | 112.16 | 54.5 |
| 3.9 | -1.30 | -5.12 | -11.52 | 4.83 | 4.93 | 15.71 | 1.484 | 2.860 | 113.06 | 55.2 |
| 4.0 | -1.43 | -4.84 | -11.64 | 4.89 | 4.36 | 13.38 | 1.351 | 2.792 | 113.20 | 56.0 |
| 4.1 | -1.59 | -4.44 | -11.36 | 4.76 | 3.91 | 11.22 | 1.227 | 2.702 | 112.27 | 56.4 |
| 4.2 | -1.64 | -4.00 | -10.74 | 4.50 | 3.61 | 9.38 | 1.124 | 2.593 | 110.39 | 56.2 |
| 4.3 | -1.55 | -3.61 | -9.94 | 4.23 | 3.43 | 7.91 | 1.047 | 2.476 | 107.91 | 55.4 |
| 4.4 | -1.36 | -3.29 | -9.08 | 4.04 | 3.28 | 6.80 | 0.997 | 2.360 | 105.24 | 54.2 |
| 4.5 | -1.16 | -2.97 | -8.30 | 3.93 | 3.16 | 6.02 | 0.969 | 2.255 | 102.85 | 52.8 |
| 4.6 | -0.95 | -2.68 | -7.69 | 3.88 | 3.08 | 5.38 | 0.951 | 2.163 | 100.85 | 51.4 |
| 4.7 | -0.71 | -2.43 | -7.14 | 3.93 | 3.04 | 4.78 | 0.943 | 2.078 | 98.97 | 50.1 |
| 4.8 | -0.54 | -2.22 | -6.57 | 4.17 | 3.00 | 4.24 | 0.949 | 2.003 | 97.46 | 49.1 |
| 4.9 | -0.64 | -2.03 | -6.02 | 4.52 | 2.98 | 3.79 | 0.962 | 1.955 | 97.07 | 48.8 |
| 5.0 | -1.05 | -1.85 | -5.48 | 4.67 | 2.97 | 3.42 | 0.957 | 1.926 | 97.62 | 48.9 |
| 5.1 | -1.48 | -1.71 | -4.95 | 4.44 | 2.96 | 3.15 | 0.931 | 1.891 | 97.77 | 48.8 |
| 5.2 | -1.63 | -1.56 | -4.47 | 4.01 | 2.96 | 2.99 | 0.904 | 1.836 | 96.78 | 47.9 |
| 5.3 | -1.52 | -1.42 | -4.09 | 3.67 | 2.99 | 2.89 | 0.897 | 1.774 | 95.32 | 46.5 |
| 5.4 | -1.35 | -1.34 | -3.78 | 3.51 | 3.07 | 2.79 | 0.905 | 1.725 | 94.43 | 45.1 |
| 5.5 | -1.25 | -1.35 | -3.51 | 3.48 | 3.12 | 2.69 | 0.913 | 1.694 | 94.46 | 44.4 |
| 5.6 | -1.26 | -1.39 | -3.27 | 3.45 | 3.09 | 2.60 | 0.910 | 1.674 | 95.00 | 44.0 |
| 5.7 | -1.31 | -1.39 | -3.06 | 3.34 | 2.99 | 2.52 | 0.894 | 1.650 | 95.33 | 43.8 |
| 5.8 | -1.32 | -1.34 | -2.88 | 3.17 | 2.89 | 2.42 | 0.874 | 1.617 | 95.04 | 43.4 |
| 5.9 | -1.26 | -1.26 | -2.70 | 3.00 | 2.82 | 2.31 | 0.860 | 1.576 | 94.22 | 42.6 |
| 6.0 | -1.18 | -1.18 | -2.50 | 2.87 | 2.78 | 2.21 | 0.855 | 1.533 | 93.24 | 41.6 |
| 6.1 | -1.08 | -1.12 | -2.30 | 2.78 | 2.76 | 2.13 | 0.855 | 1.495 | 92.41 | 40.5 |
| 6.2 | -0.99 | -1.07 | -2.13 | 2.72 | 2.73 | 2.09 | 0.860 | 1.461 | 91.82 | 39.3 |
| 6.3 | -0.92 | -1.02 | -1.97 | 2.69 | 2.69 | 2.05 | 0.864 | 1.432 | 91.45 | 38.3 |
| 6.4 | -0.88 | -0.94 | -1.84 | 2.66 | 2.68 | 2.00 | 0.870 | 1.406 | 91.19 | 37.4 |
| 6.5 | -0.84 | -0.88 | -1.70 | 2.62 | 2.72 | 1.95 | 0.878 | 1.382 | 91.05 | 36.4 |
| 6.6 | -0.80 | -0.89 | -1.54 | 2.59 | 2.79 | 1.91 | 0.888 | 1.367 | 91.45 | 35.7 |
| 6.7 | -0.79 | -0.99 | -1.40 | 2.58 | 2.79 | 1.90 | 0.891 | 1.361 | 92.41 | 35.2 |
| 6.8 | -0.80 | -1.07 | -1.28 | 2.53 | 2.71 | 1.92 | 0.882 | 1.353 | 93.24 | 34.9 |
| 6.9 | -0.80 | -1.09 | -1.20 | 2.46 | 2.59 | 1.93 | 0.871 | 1.337 | 93.52 | 34.6 |
| 7.0 | -0.77 | -1.07 | -1.13 | 2.40 | 2.48 | 1.92 | 0.862 | 1.315 | 93.33 | 34.0 |
| 7.1 | -0.73 | -1.02 | -1.04 | 2.36 | 2.40 | 1.91 | 0.859 | 1.292 | 92.98 | 33.2 |
| 7.2 | -0.71 | -0.96 | -0.95 | 2.33 | 2.33 | 1.92 | 0.862 | 1.272 | 92.81 | 32.4 |
| 7.3 | -0.69 | -0.92 | -0.88 | 2.30 | 2.29 | 1.94 | 0.867 | 1.257 | 93.03 | 31.7 |
| 7.4 | -0.69 | -0.87 | -0.83 | 2.28 | 2.26 | 1.97 | 0.870 | 1.247 | 93.55 | 31.2 |
| 7.5 | -0.71 | -0.84 | -0.79 | 2.24 | 2.24 | 1.99 | 0.870 | 1.240 | 94.24 | 30.9 |
| 7.6 | -0.72 | -0.82 | -0.77 | 2.18 | 2.23 | 2.02 | 0.869 | 1.234 | 95.05 | 30.7 |
| 7.7 | -0.72 | -0.82 | -0.75 | 2.11 | 2.21 | 2.05 | 0.864 | 1.228 | 95.86 | 30.6 |
| 7.8 | -0.69 | -0.82 | -0.75 | 2.04 | 2.17 | 2.08 | 0.859 | 1.222 | 96.58 | 30.5 |
| 7.9 | -0.65 | -0.80 | -0.79 | 2.00 | 2.13 | 2.11 | 0.855 | 1.217 | 97.41 | 30.5 |
| 8.0 | -0.63 | -0.78 | -0.86 | 1.98 | 2.10 | 2.10 | 0.849 | 1.215 | 98.49 | 30.6 |
| 8.1 | -0.62 | -0.77 | -0.92 | 1.96 | 2.09 | 2.06 | 0.839 | 1.214 | 99.64 | 30.9 |
| 8.2 | -0.63 | -0.77 | -0.96 | 1.94 | 2.08 | 1.99 | 0.826 | 1.213 | 100.84 | 31.3 |
| 8.3 | -0.65 | -0.80 | -1.00 | 1.90 | 2.06 | 1.92 | 0.809 | 1.213 | 102.01 | 31.8 |
| 8.4 | -0.67 | -0.83 | -1.02 | 1.85 | 2.02 | 1.83 | 0.787 | 1.208 | 102.88 | 32.4 |
| 8.5 | -0.68 | -0.86 | -1.03 | 1.78 | 1.97 | 1.74 | 0.763 | 1.199 | 103.31 | 32.9 |
| 8.6 | -0.69 | -0.88 | -1.02 | 1.71 | 1.91 | 1.64 | 0.739 | 1.186 | 103.39 | 33.4 |
| 8.7 | -0.67 | -0.90 | -0.99 | 1.63 | 1.84 | 1.54 | 0.715 | 1.169 | 103.06 | 33.7 |
| 8.8 | -0.65 | -0.92 | -0.95 | 1.56 | 1.75 | 1.46 | 0.693 | 1.147 | 102.34 | 33.8 |
| 8.9 | -0.62 | -0.90 | -0.90 | 1.51 | 1.66 | 1.39 | 0.675 | 1.124 | 101.42 | 33.7 |
| 9.0 | -0.60 | -0.86 | -0.87 | 1.44 | 1.57 | 1.32 | 0.658 | 1.100 | 100.30 | 33.6 |
| 9.1 | -0.56 | -0.82 | -0.83 | 1.38 | 1.51 | 1.24 | 0.643 | 1.072 | 98.89 | 33.3 |
| 9.2 | -0.52 | -0.78 | -0.76 | 1.33 | 1.46 | 1.17 | 0.633 | 1.044 | 97.31 | 32.7 |
| 9.3 | -0.48 | -0.75 | -0.69 | 1.29 | 1.42 | 1.11 | 0.627 | 1.016 | 95.76 | 32.0 |
| 9.4 | -0.45 | -0.72 | -0.61 | 1.26 | 1.38 | 1.08 | 0.625 | 0.991 | 94.45 | 31.2 |
| 9.5 | -0.42 | -0.69 | -0.55 | 1.22 | 1.34 | 1.05 | 0.621 | 0.970 | 93.38 | 30.4 |
| 9.6 | -0.39 | -0.67 | -0.50 | 1.18 | 1.30 | 1.03 | 0.617 | 0.948 | 92.27 | 29.8 |
| 9.7 | -0.35 | -0.65 | -0.44 | 1.14 | 1.24 | 1.01 | 0.612 | 0.924 | 90.86 | 29.1 |
| 9.8 | -0.31 | -0.61 | -0.38 | 1.11 | 1.20 | 1.00 | 0.612 | 0.899 | 89.31 | 28.1 |
| 9.9 | -0.26 | -0.57 | -0.34 | 1.09 | 1.16 | 0.99 | 0.615 | 0.876 | 87.93 | 27.1 |
| 10.0 | -0.22 | -0.54 | -0.30 | 1.08 | 1.12 | 0.99 | 0.620 | 0.857 | 86.85 | 26.1 |
| 10.1 | -0.19 | -0.50 | -0.26 | 1.08 | 1.09 | 0.99 | 0.625 | 0.841 | 86.07 | 25.3 |
| 10.2 | -0.18 | -0.46 | -0.23 | 1.07 | 1.06 | 1.00 | 0.629 | 0.828 | 85.57 | 24.7 |
| 10.5 | -0.12 | -0.38 | -0.21 | 1.00 | 0.99 | 0.97 | 0.624 | 0.790 | 84.12 | 23.6 |
| 11.0 | 0.00 | -0.22 | -0.07 | 0.94 | 0.85 | 0.87 | 0.630 | 0.702 | 78.32 | 20.2 |
| 11.5 | 0.05 | -0.07 | 0.05 | 0.86 | 0.78 | 0.81 | 0.643 | 0.636 | 74.09 | 17.2 |
| 12.0 | 0.17 | 0.05 | 0.14 | 0.78 | 0.77 | 0.80 | 0.677 | 0.582 | 70.74 | 14.1 |
| 12.5 | 0.26 | 0.14 | 0.20 | 0.77 | 0.75 | 0.80 | 0.708 | 0.546 | 69.18 | 12.0 |
| 13.0 | 0.32 | 0.20 | 0.24 | 0.73 | 0.72 | 0.76 | 0.719 | 0.513 | 67.62 | 10.7 |
| 13.5 | 0.38 | 0.27 | 0.28 | 0.72 | 0.70 | 0.74 | 0.741 | 0.487 | 66.57 | 9.4 |
| 14.0 | 0.43 | 0.33 | 0.33 | 0.72 | 0.70 | 0.69 | 0.761 | 0.462 | 65.54 | 8.2 |
| 14.5 | 0.46 | 0.36 | 0.37 | 0.72 | 0.70 | 0.65 | 0.773 | 0.445 | 65.47 | 7.5 |
| 15.0 | 0.48 | 0.37 | 0.42 | 0.75 | 0.66 | 0.64 | 0.783 | 0.437 | 66.37 | 7.1 |
| 15.5 | 0.46 | 0.42 | 0.45 | 0.74 | 0.64 | 0.62 | 0.788 | 0.424 | 66.60 | 6.7 |
| 16.0 | 0.39 | 0.42 | 0.50 | 0.71 | 0.64 | 0.59 | 0.779 | 0.416 | 67.48 | 6.7 |
| 16.5 | 0.42 | 0.46 | 0.54 | 0.63 | 0.61 | 0.62 | 0.790 | 0.391 | 65.34 | 5.9 |
| 17.0 | 0.45 | 0.48 | 0.55 | 0.59 | 0.57 | 0.61 | 0.794 | 0.372 | 64.07 | 5.4 |
| 17.5 | 0.51 | 0.54 | 0.57 | 0.56 | 0.58 | 0.63 | 0.817 | 0.360 | 63.94 | 4.8 |
| 18.0 | 0.50 | 0.54 | 0.54 | 0.57 | 0.58 | 0.63 | 0.812 | 0.364 | 66.49 | 4.9 |
| 18.5 | 0.52 | 0.55 | 0.55 | 0.56 | 0.63 | 0.62 | 0.820 | 0.369 | 69.14 | 4.9 |
| 19.0 | 0.50 | 0.50 | 0.53 | 0.54 | 0.62 | 0.61 | 0.802 | 0.368 | 70.90 | 5.2 |
| 19.5 | 0.50 | 0.47 | 0.51 | 0.49 | 0.57 | 0.57 | 0.782 | 0.349 | 69.04 | 5.2 |
| 20.0 | 0.52 | 0.48 | 0.52 | 0.46 | 0.52 | 0.53 | 0.781 | 0.323 | 65.38 | 4.7 |
| 20.5 | 0.54 | 0.48 | 0.51 | 0.44 | 0.50 | 0.52 | 0.780 | 0.313 | 65.01 | 4.5 |
| 21.0 | 0.56 | 0.49 | 0.50 | 0.40 | 0.46 | 0.47 | 0.773 | 0.288 | 61.23 | 4.2 |
| 21.5 | 0.60 | 0.52 | 0.54 | 0.39 | 0.43 | 0.43 | 0.790 | 0.263 | 57.38 | 3.5 |

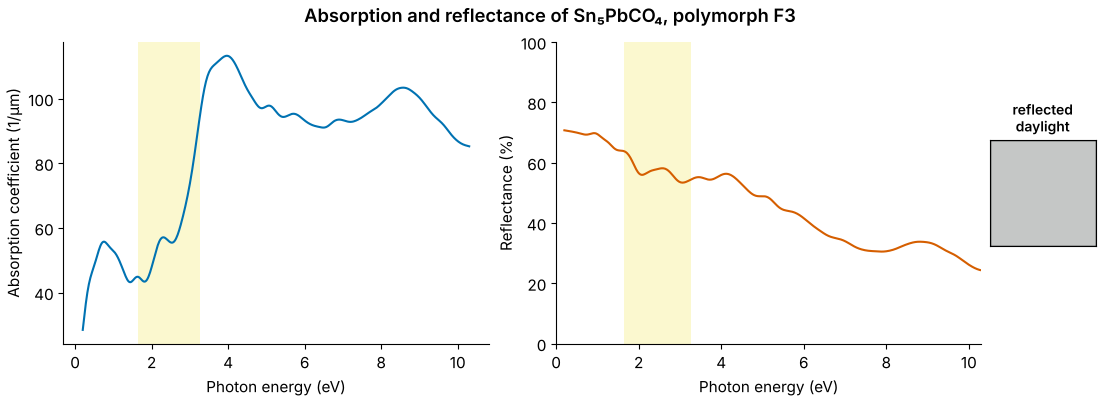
Ordering F3-22 (P1). The absorption coefficient of the mean permittivity (left), and the reflectance face on as a mean over polarisations, smoothed by 0.05 eV (middle). Yellow marks the visible range. The square is the colour of reflected daylight.

Reflected daylight has the CIELAB coordinates L* 80, a* -1, b* 0, which is light grey.

These are the most prominent peaks of the mean ε₂ between bands below 10 eV, after smoothing by 0.1 eV.

| Energy (eV) | ε₂ |
| --- | --- |
| 3.24 | 14.50 |

#### Energy loss and films

A fast electron loses energy in proportion to −Im(1/ε), which peaks at a plasmon, where ε₁ passes through zero. A peak at which ε₁ stays far from zero comes from transitions between bands, and the main plasmon can lie above the range shown. Local fields, which are left out, move such peaks.

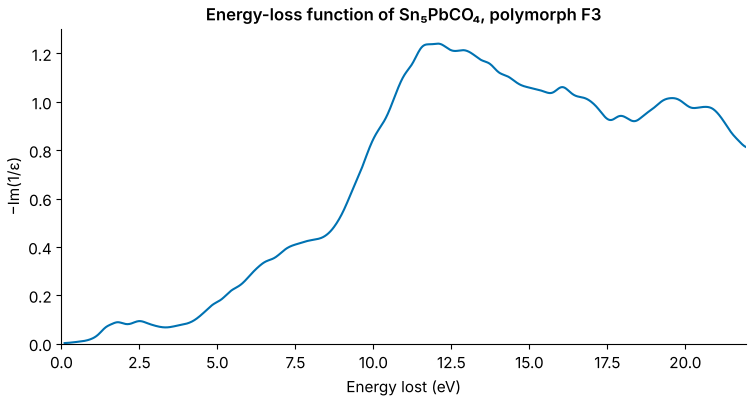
Ordering F3-22 (P1). The loss function of the mean permittivity, as fast electrons would see it at small angles, smoothed by 0.1 eV.

| Peak (eV) | −Im(1/ε) | ε₁ there | ε₂ there |
| --- | --- | --- | --- |
| 12.06 | 1.24 | 0.13 | 0.78 |

A free-standing film of thickness d passes the share |(1 − r²) e^(iδ) / (1 − r² e^(2iδ))|² of the light, with r = (√ε − 1)/(√ε + 1) and δ = 2π √ε d/λ. The table gives it in %, for the mean permittivity.

| Wavelength (nm) | 5 nm | 20 nm | 50 nm |
| --- | --- | --- | --- |
| 193 | 67.7 | 21.0 | 1.5 |
| 248 | 62.8 | 16.4 | 1.0 |
| 355 | 39.1 | 6.4 | 0.3 |
| 405 | 42.3 | 9.7 | 1.1 |
| 486 | 56.0 | 18.0 | 3.8 |
| 589 | 55.7 | 17.7 | 3.9 |
| 656 | 62.0 | 22.9 | 6.1 |
| 1064 | 66.1 | 22.4 | 4.3 |
| 1550 | 50.0 | 10.8 | 1.5 |
| 2500 | 35.4 | 6.3 | 1.0 |

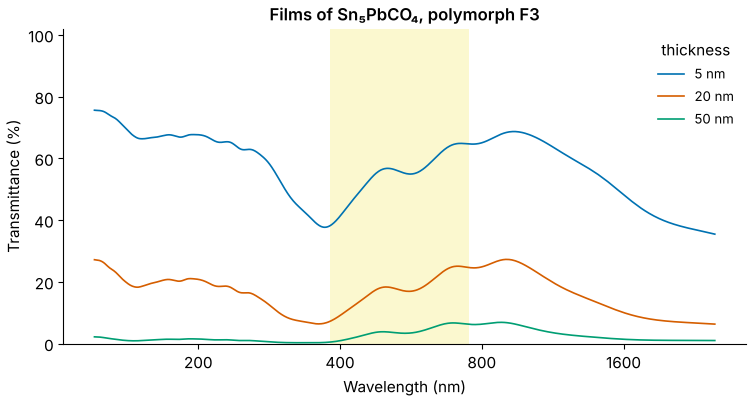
Ordering F3-22 (P1). The transmittance of free-standing films of fine grains. Yellow marks the visible range.

#### Error bars

Each value was found again on each mesh alone. Its error bar is their standard deviation. The meshes are close to each other, and all have the same count along a₃, so that covers only part of the sampling's error, and not the smearing, the functional or the assumed damping.

|  | Value | 3×2×2 | 3×3×2 | 4×3×2 | ± |
| --- | --- | --- | --- | --- | --- |
| Plasma energy of the free electrons, as a root mean square (eV) | 2.92 | 1.07 | 2.63 | 4.19 | 1.56 |
| Greatest principal plasma energy (eV) | 3.86 | 1.74 | 4.05 | 5.29 | 1.80 |
| Reflectance at 193 nm (%) | 37.1 | 35.8 | 33.9 | 42.0 | 4.2 |
| Reflectance at 450 nm (%) | 57.0 | 60.1 | 49.0 | 59.9 | 6.3 |
| Reflectance at 589 nm (%) | 55.9 | 54.4 | 49.6 | 64.3 | 7.5 |
| Reflectance at 1550 nm (%) | 69.4 | 69.8 | 62.4 | 73.8 | 5.8 |

### Means over the orderings

The weights are scaled to add to one: 0.527 and 0.473. The spread is the weighted standard deviation, and the error bar is the weighted mean of the orderings' own.

|  | F3-1 (P1) | F3-22 (P1) | Weighted mean | Spread |
| --- | --- | --- | --- | --- |
| Plasma energy of the free electrons, as a root mean square (eV) | 3.35 | 2.92 | 3.15 | 0.21 |
| Greatest principal plasma energy (eV) | 4.34 | 3.86 | 4.11 | 0.24 |
| Plasma edge along x, where ε₁ first rises through zero (eV) | 11.37 | 11.01 | 11.20 | 0.18 |
| Reflectance at 193 nm (%) | 38.4 | 37.1 | 37.8 ± 3.2 | 0.6 |
| Reflectance at 450 nm (%) | 57.7 | 57.0 | 57.4 ± 6.0 | 0.4 |
| Reflectance at 589 nm (%) | 58.2 | 55.9 | 57.1 ± 6.2 | 1.2 |
| Reflectance at 1550 nm (%) | 69.9 | 69.4 | 69.7 ± 4.8 | 0.3 |

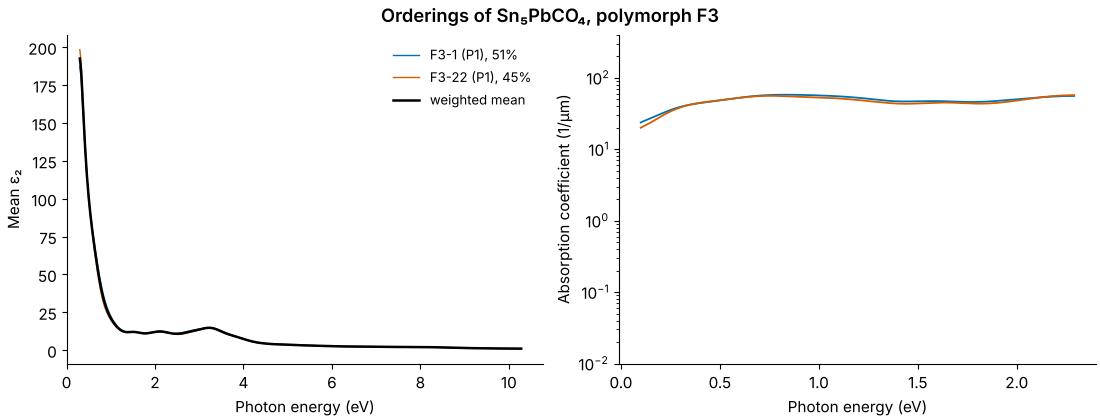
The mean ε₂ of each ordering, with the weight that it stands for at 300 K, and their weighted mean, smoothed by 0.05 eV (left), and each one's absorption near its edge (right). Any shift is each ordering's own.

### Limits

The means and the spread mix two methods: the principal plasma energies are BoltzTraP2's in F3-1 (P1) (0.127, 3.846 and 4.339 eV, from a separate interpolation of the bands), and VASP's rougher ones in F3-22 (P1).

Plasma edge along y, where ε₁ first rises through zero (eV), by ordering: 11.87, 0.12; no mean, as edges so far apart may be different crossings.

The filling is smeared by 0.2 eV, which lowers the plasma energy of a band not much wider than that. The error bars don't cover it.

Along an axis with only two k-points symmetry can cancel the velocity, so VASP's plasma energy along it is probably too low, and a value near zero isn't a result.

n, k, α, the loss function and the films use the plain mean of ε, which is rough wherever ε₁ has unlike signs along the axes.



Further known sources of error: the limited number of empty bands.

## Fermi surface and conduction of Sn5PbCO4 (F3)

The bands are VASP's, in r²SCAN, with a Hubbard U where the polymorph has one.

The values are those of state F3-1, which stands for 51% of the polymorph at 300 K. The other orderings are left out.

The cell, in Å, is the one relaxed in r²SCAN+rVV10, with 44 atoms. Tensors are in its Cartesian frame.

```
    7.9477     0.0043     0.0005
   -0.0385     8.2394     0.0021
   -2.0918    -1.8082    14.1750
```

The density was found in r²SCAN without spin polarisation or U, in VASP, with plane waves to 500 eV on a 4×4×3 mesh. The levels were then calculated on a 10×8×6 mesh, at 244 distinct points, and BoltzTraP2's Fourier series carried them to a 63×63×35 one. All that took 21497 s on 16 CPUs (AMD EPYC). These are the levels of the 8 bands that come nearest to the Fermi level, in eV from VASP's value of it, at the 120 points where one is nearest.

| k | Band 225 | Band 226 | Band 227 | Band 228 | Band 229 | Band 230 | Band 231 | Band 232 |
| --- | --- | --- | --- | --- | --- | --- | --- | --- |
| (0.3, 0.375, 0.5) | −0.930 | −0.716 | −0.526 | −0.388 | 0.000 | 0.070 | 0.634 | 0.956 |
| (0.3, 0.375, 0.167) | −0.936 | −0.697 | −0.539 | −0.391 | −0.001 | 0.067 | 0.649 | 0.962 |
| (0.3, 0.375, 0.333) | −0.932 | −0.711 | −0.536 | −0.390 | 0.001 | 0.068 | 0.646 | 0.966 |
| (0.5, 0, 0) | −0.815 | −0.794 | −0.220 | −0.105 | −0.076 | 0.002 | 0.152 | 0.291 |
| (0.5, 0, 0.167) | −0.827 | −0.791 | −0.226 | −0.103 | −0.071 | −0.002 | 0.153 | 0.292 |
| (0.1, −0.125, 0.167) | −0.609 | −0.191 | 0.002 | 0.224 | 0.518 | 0.719 | 0.935 | 0.979 |
| (−0.4, −0.25, 0.167) | −0.851 | −0.622 | −0.500 | −0.341 | −0.187 | 0.003 | 0.506 | 1.006 |
| (−0.3, −0.375, 0.333) | −0.936 | −0.700 | −0.525 | −0.386 | −0.003 | 0.072 | 0.624 | 0.960 |
| (0.2, 0, 0.5) | −0.712 | −0.126 | −0.003 | 0.141 | 0.222 | 0.385 | 0.473 | 1.028 |
| (0.3, 0.375, 0) | −0.940 | −0.688 | −0.533 | −0.390 | −0.004 | 0.068 | 0.640 | 0.961 |
| (−0.4, −0.25, 0.333) | −0.856 | −0.639 | −0.499 | −0.348 | −0.173 | 0.004 | 0.502 | 0.979 |
| (−0.3, −0.375, 0.167) | −0.941 | −0.686 | −0.529 | −0.387 | −0.005 | 0.071 | 0.627 | 0.968 |
| (−0.2, 0, 0.333) | −0.718 | −0.115 | −0.005 | 0.176 | 0.224 | 0.388 | 0.468 | 1.039 |
| (0.4, 0.25, 0) | −0.845 | −0.630 | −0.500 | −0.334 | −0.198 | −0.006 | 0.518 | 1.019 |
| (0.4, 0.25, 0.5) | −0.858 | −0.663 | −0.499 | −0.348 | −0.171 | −0.006 | 0.510 | 0.971 |
| (0, 0.5, 0) | −0.442 | −0.404 | −0.315 | −0.090 | −0.009 | 0.164 | 0.314 | 0.421 |
| (0.2, 0, 0.333) | −0.713 | −0.120 | −0.009 | 0.142 | 0.221 | 0.387 | 0.495 | 1.030 |
| (0.5, 0, 0.333) | −0.836 | −0.806 | −0.239 | −0.100 | −0.059 | −0.009 | 0.156 | 0.293 |
| (−0.2, 0, 0.167) | −0.724 | −0.100 | −0.010 | 0.208 | 0.225 | 0.389 | 0.501 | 1.072 |
| (−0.1, 0.125, 0.167) | −0.611 | −0.198 | −0.010 | 0.258 | 0.508 | 0.740 | 0.852 | 1.021 |
| (−0.1, −0.125, 0.167) | −0.612 | −0.148 | 0.010 | 0.271 | 0.483 | 0.719 | 0.911 | 0.979 |
| (0.1, 0.125, 0) | −0.611 | −0.145 | 0.012 | 0.278 | 0.488 | 0.711 | 0.858 | 1.009 |
| (0, 0.5, 0.167) | −0.442 | −0.404 | −0.316 | −0.089 | −0.012 | 0.169 | 0.306 | 0.407 |
| (0.5, 0, 0.5) | −0.838 | −0.819 | −0.246 | −0.098 | −0.053 | −0.012 | 0.158 | 0.293 |
| (0.2, 0, 0) | −0.726 | −0.097 | −0.013 | 0.206 | 0.220 | 0.387 | 0.533 | 1.061 |
| (0.2, 0, 0.167) | −0.720 | −0.105 | −0.013 | 0.172 | 0.221 | 0.387 | 0.522 | 1.042 |
| (0.1, 0.125, 0.167) | −0.602 | −0.145 | −0.013 | 0.270 | 0.487 | 0.700 | 0.816 | 1.035 |
| (−0.1, 0.125, 0) | −0.613 | −0.193 | 0.014 | 0.246 | 0.512 | 0.736 | 0.907 | 0.999 |
| (0.4, 0.25, 0.167) | −0.851 | −0.648 | −0.500 | −0.336 | −0.196 | −0.015 | 0.526 | 1.013 |
| (0.4, 0.25, 0.333) | −0.859 | −0.664 | −0.499 | −0.343 | −0.183 | −0.015 | 0.522 | 0.991 |
| (0, 0.375, 0.333) | −0.705 | −0.621 | −0.408 | −0.016 | 0.177 | 0.394 | 0.553 | 0.700 |
| (0, 0.375, 0.5) | −0.704 | −0.619 | −0.390 | −0.016 | 0.176 | 0.383 | 0.516 | 0.706 |
| (0, 0.375, 0) | −0.706 | −0.594 | −0.426 | −0.017 | 0.183 | 0.398 | 0.567 | 0.710 |
| (0, 0.375, 0.167) | −0.705 | −0.608 | −0.426 | −0.017 | 0.180 | 0.400 | 0.579 | 0.703 |
| (0, −0.375, 0.167) | −0.706 | −0.592 | −0.409 | −0.017 | 0.182 | 0.389 | 0.532 | 0.714 |
| (0, −0.375, 0.333) | −0.705 | −0.604 | −0.391 | −0.017 | 0.179 | 0.380 | 0.507 | 0.713 |
| (−0.1, −0.125, 0.333) | −0.604 | −0.150 | −0.018 | 0.254 | 0.480 | 0.716 | 0.918 | 0.967 |
| (0, 0.5, 0.333) | −0.442 | −0.405 | −0.318 | −0.088 | −0.020 | 0.183 | 0.295 | 0.371 |
| (0.3, −0.375, 0.167) | −0.912 | −0.686 | −0.531 | −0.398 | −0.024 | 0.124 | 0.582 | 1.039 |
| (0, 0.5, 0.5) | −0.442 | −0.405 | −0.320 | −0.087 | −0.025 | 0.195 | 0.291 | 0.347 |
| (−0.4, 0.25, 0.333) | −0.838 | −0.669 | −0.492 | −0.356 | −0.142 | −0.026 | 0.449 | 1.010 |
| (0.3, −0.375, 0.333) | −0.889 | −0.695 | −0.538 | −0.394 | −0.026 | 0.123 | 0.560 | 1.024 |
| (−0.3, 0.375, 0) | −0.929 | −0.675 | −0.517 | −0.406 | −0.027 | 0.126 | 0.592 | 1.055 |
| (−0.4, 0.25, 0.167) | −0.842 | −0.643 | −0.491 | −0.364 | −0.131 | −0.028 | 0.467 | 1.027 |
| (0, 0.25, 0.5) | −0.717 | −0.635 | −0.570 | 0.029 | 0.427 | 0.583 | 0.915 | 1.056 |
| (0.4, 0.125, 0) | −0.912 | −0.844 | −0.624 | −0.047 | 0.030 | 0.274 | 0.582 | 0.682 |
| (0, 0.25, 0.333) | −0.725 | −0.645 | −0.579 | 0.030 | 0.428 | 0.621 | 0.907 | 1.036 |
| (−0.4, 0.25, 0.5) | −0.818 | −0.697 | −0.488 | −0.352 | −0.144 | −0.030 | 0.433 | 1.007 |
| (−0.4, 0.25, 0) | −0.827 | −0.645 | −0.487 | −0.365 | −0.121 | −0.032 | 0.472 | 1.040 |
| (0.4, 0.125, 0.167) | −0.910 | −0.832 | −0.672 | −0.046 | 0.032 | 0.275 | 0.586 | 0.682 |
| (−0.3, 0.375, 0.5) | −0.883 | −0.695 | −0.530 | −0.400 | −0.032 | 0.124 | 0.549 | 1.037 |
| (−0.3, 0.375, 0.167) | −0.926 | −0.674 | −0.509 | −0.411 | −0.033 | 0.127 | 0.581 | 1.056 |
| (−0.4, −0.125, 0.167) | −0.915 | −0.865 | −0.602 | −0.048 | 0.034 | 0.275 | 0.580 | 0.669 |
| (0.4, −0.25, 0.167) | −0.809 | −0.672 | −0.484 | −0.359 | −0.124 | −0.035 | 0.457 | 1.033 |
| (−0.3, 0.375, 0.333) | −0.903 | −0.684 | −0.515 | −0.409 | −0.035 | 0.126 | 0.560 | 1.052 |
| (0.4, −0.25, 0.333) | −0.804 | −0.697 | −0.484 | −0.353 | −0.134 | −0.035 | 0.438 | 1.019 |
| (0, −0.25, 0.333) | −0.715 | −0.629 | −0.571 | 0.036 | 0.426 | 0.574 | 0.925 | 1.064 |
| (0.1, −0.125, 0.333) | −0.605 | −0.194 | −0.036 | 0.217 | 0.520 | 0.705 | 0.924 | 0.953 |
| (0, 0.25, 0.167) | −0.730 | −0.646 | −0.589 | 0.038 | 0.429 | 0.644 | 0.918 | 1.049 |
| (−0.4, 0.125, 0.5) | −0.912 | −0.859 | −0.669 | −0.149 | 0.038 | 0.288 | 0.557 | 0.663 |
| (0.4, 0.125, 0.333) | −0.911 | −0.839 | −0.700 | −0.047 | 0.039 | 0.275 | 0.591 | 0.668 |
| (−0.4, 0.125, 0.333) | −0.914 | −0.881 | −0.616 | −0.140 | 0.039 | 0.281 | 0.563 | 0.655 |
| (−0.4, −0.125, 0.333) | −0.917 | −0.868 | −0.632 | −0.048 | 0.040 | 0.276 | 0.583 | 0.655 |
| (0.1, 0.125, 0.333) | −0.593 | −0.149 | −0.041 | 0.254 | 0.484 | 0.700 | 0.822 | 1.000 |
| (0, −0.25, 0.167) | −0.723 | −0.627 | −0.583 | 0.043 | 0.426 | 0.593 | 0.937 | 1.066 |
| (0.4, 0.125, 0.5) | −0.915 | −0.854 | −0.683 | −0.048 | 0.043 | 0.276 | 0.591 | 0.653 |
| (0, 0.25, 0) | −0.730 | −0.633 | −0.593 | 0.044 | 0.428 | 0.626 | 0.938 | 1.067 |
| (0.4, −0.125, 0.333) | −0.913 | −0.832 | −0.677 | −0.145 | 0.044 | 0.292 | 0.552 | 0.672 |
| (0.1, 0.125, 0.5) | −0.595 | −0.152 | −0.044 | 0.246 | 0.481 | 0.708 | 0.873 | 0.962 |
| (−0.4, 0.125, 0.167) | −0.916 | −0.874 | −0.576 | −0.129 | 0.046 | 0.278 | 0.563 | 0.659 |
| (−0.2, −0.25, 0.167) | −0.931 | −0.604 | −0.164 | 0.048 | 0.358 | 0.570 | 0.690 | 0.931 |
| (−0.1, 0.125, 0.333) | −0.606 | −0.202 | −0.048 | 0.248 | 0.510 | 0.727 | 0.833 | 1.003 |
| (−0.2, −0.25, 0.333) | −0.933 | −0.649 | −0.151 | 0.048 | 0.359 | 0.566 | 0.688 | 0.918 |
| (0.1, 0.25, 0.333) | −0.788 | −0.414 | −0.269 | −0.050 | 0.249 | 0.625 | 0.833 | 0.914 |
| (−0.4, 0.125, 0) | −0.914 | −0.849 | −0.587 | −0.126 | 0.051 | 0.282 | 0.559 | 0.668 |
| (0.1, 0.25, 0.167) | −0.753 | −0.436 | −0.260 | −0.051 | 0.252 | 0.624 | 0.846 | 0.933 |
| (0.4, −0.125, 0.167) | −0.914 | −0.829 | −0.637 | −0.134 | 0.051 | 0.289 | 0.554 | 0.673 |
| (0.1, 0.25, 0.5) | −0.800 | −0.402 | −0.267 | −0.051 | 0.249 | 0.621 | 0.813 | 0.915 |
| (0.2, 0.25, 0) | −0.925 | −0.607 | −0.167 | 0.052 | 0.352 | 0.565 | 0.692 | 0.918 |
| (0.2, 0.25, 0.5) | −0.929 | −0.701 | −0.142 | 0.052 | 0.353 | 0.559 | 0.687 | 0.909 |
| (−0.3, 0.25, 0.5) | −1.020 | −0.665 | −0.335 | 0.052 | 0.201 | 0.367 | 0.539 | 0.939 |
| (0.1, 0.25, 0) | −0.728 | −0.447 | −0.249 | −0.054 | 0.254 | 0.619 | 0.860 | 0.928 |
| (−0.1, −0.25, 0.333) | −0.770 | −0.413 | −0.256 | −0.054 | 0.253 | 0.617 | 0.816 | 0.916 |
| (0.2, 0.25, 0.167) | −0.922 | −0.651 | −0.157 | 0.055 | 0.346 | 0.556 | 0.691 | 0.902 |
| (−0.1, −0.25, 0.167) | −0.735 | −0.436 | −0.247 | −0.055 | 0.255 | 0.616 | 0.844 | 0.918 |
| (0.2, 0.25, 0.333) | −0.924 | −0.699 | −0.145 | 0.055 | 0.346 | 0.554 | 0.688 | 0.907 |
| (0.4, 0.5, 0) | −0.988 | −0.886 | −0.754 | −0.581 | −0.152 | −0.059 | 0.989 | 1.166 |
| (−0.4, 0.5, 0.167) | −0.987 | −0.894 | −0.753 | −0.587 | −0.150 | −0.059 | 0.991 | 1.139 |
| (0.4, 0.5, 0.167) | −0.988 | −0.872 | −0.751 | −0.578 | −0.152 | −0.060 | 0.991 | 1.152 |
| (−0.3, 0.25, 0.333) | −1.039 | −0.632 | −0.343 | 0.060 | 0.205 | 0.365 | 0.535 | 0.952 |
| (−0.4, 0.5, 0.333) | −0.987 | −0.889 | −0.746 | −0.587 | −0.148 | −0.060 | 0.991 | 1.113 |
| (0.4, 0.5, 0.333) | −0.987 | −0.867 | −0.746 | −0.577 | −0.150 | −0.061 | 0.989 | 1.120 |
| (0.4, 0.5, 0.5) | −0.987 | −0.876 | −0.743 | −0.581 | −0.148 | −0.061 | 0.986 | 1.106 |
| (−0.1, 0.125, 0.5) | −0.603 | −0.200 | −0.062 | 0.228 | 0.516 | 0.709 | 0.866 | 0.968 |
| (0.3, −0.25, 0.333) | −1.026 | −0.656 | −0.330 | 0.064 | 0.195 | 0.370 | 0.552 | 0.936 |
| (0.1, 0, 0) | −0.129 | −0.068 | 0.296 | 0.522 | 0.648 | 0.704 | 0.782 | 1.084 |
| (0, 0.125, 0) | −0.569 | −0.070 | 0.236 | 0.295 | 0.721 | 0.818 | 0.853 | 1.037 |
| (−0.1, 0, 0.167) | −0.132 | −0.079 | 0.296 | 0.521 | 0.625 | 0.686 | 0.802 | 1.074 |
| (−0.3, 0.25, 0.167) | −1.060 | −0.593 | −0.345 | 0.079 | 0.204 | 0.367 | 0.545 | 0.959 |
| (0, −0.125, 0.167) | −0.569 | −0.081 | 0.239 | 0.284 | 0.692 | 0.817 | 0.892 | 1.031 |
| (−0.2, 0.25, 0.333) | −0.957 | −0.638 | −0.227 | 0.082 | 0.423 | 0.538 | 0.659 | 0.913 |
| (−0.2, 0.25, 0.167) | −0.961 | −0.596 | −0.216 | 0.084 | 0.424 | 0.542 | 0.662 | 0.938 |
| (0.3, −0.25, 0.167) | −1.046 | −0.620 | −0.331 | 0.084 | 0.195 | 0.371 | 0.563 | 0.947 |
| (−0.2, 0.25, 0.5) | −0.960 | −0.666 | −0.224 | 0.088 | 0.417 | 0.534 | 0.657 | 0.921 |
| (−0.3, 0.25, 0) | −1.062 | −0.590 | −0.339 | 0.091 | 0.199 | 0.369 | 0.559 | 0.960 |
| (−0.2, 0.25, 0) | −0.968 | −0.585 | −0.203 | 0.092 | 0.420 | 0.544 | 0.663 | 0.964 |
| (0.2, −0.25, 0.333) | −0.968 | −0.648 | −0.210 | 0.096 | 0.413 | 0.535 | 0.658 | 0.959 |
| (0.2, −0.25, 0.167) | −0.972 | −0.609 | −0.200 | 0.098 | 0.415 | 0.540 | 0.660 | 0.972 |
| (0.1, 0, 0.167) | −0.137 | −0.102 | 0.293 | 0.507 | 0.649 | 0.726 | 0.762 | 1.063 |
| (0, 0.125, 0.167) | −0.565 | −0.104 | 0.223 | 0.300 | 0.747 | 0.805 | 0.820 | 1.042 |
| (−0.1, 0.25, 0.167) | −0.712 | −0.454 | −0.178 | −0.112 | 0.245 | 0.654 | 0.811 | 0.960 |
| (0, 0, 0) | −0.113 | 0.223 | 0.288 | 0.734 | 0.795 | 0.814 | 0.862 | 1.033 |
| (−0.1, 0.25, 0) | −0.697 | −0.433 | −0.183 | −0.114 | 0.244 | 0.659 | 0.824 | 0.933 |
| (−0.3, 0.125, 0.167) | −0.934 | −0.650 | −0.397 | −0.122 | 0.114 | 0.456 | 0.688 | 0.817 |
| (−0.1, 0.25, 0.333) | −0.735 | −0.462 | −0.181 | −0.114 | 0.240 | 0.655 | 0.805 | 0.939 |
| (−0.3, 0.125, 0) | −0.932 | −0.650 | −0.392 | −0.119 | 0.116 | 0.453 | 0.709 | 0.852 |
| (−0.3, −0.125, 0.167) | −0.889 | −0.683 | −0.347 | −0.160 | 0.116 | 0.469 | 0.681 | 0.849 |
| (−0.3, 0.125, 0.333) | −0.936 | −0.695 | −0.409 | −0.127 | 0.116 | 0.447 | 0.673 | 0.796 |
| (−0.3, −0.125, 0.333) | −0.887 | −0.721 | −0.343 | −0.159 | 0.116 | 0.474 | 0.673 | 0.825 |
| (0.1, −0.25, 0.167) | −0.701 | −0.420 | −0.192 | −0.117 | 0.240 | 0.666 | 0.828 | 0.901 |

For the density VASP printed:

```
       N       E                     dE             d eps       ncg     rms          rms(c)
DAV:   1    -0.889357090754E+03   -0.88936E+03   -0.10288E+01 25976   0.279E+01    0.283E+00
DAV:   2    -0.889295478059E+03    0.61613E-01   -0.16567E+00 28152   0.213E+01    0.177E+00
DAV:   3    -0.889322182728E+03   -0.26705E-01   -0.69807E-01 27824   0.109E+01    0.867E-01
DAV:   4    -0.889353534479E+03   -0.31352E-01   -0.24589E-01 27592   0.451E+00    0.547E-01
DAV:   5    -0.889358895734E+03   -0.53613E-02   -0.41962E-02 27944   0.194E+00    0.244E-01
DAV:   6    -0.889359284150E+03   -0.38842E-03   -0.12187E-02 27224   0.122E+00    0.947E-02
DAV:   7    -0.889358908324E+03    0.37583E-03   -0.27432E-03 25888   0.696E-01    0.527E-02
DAV:   8    -0.889358460885E+03    0.44744E-03   -0.71114E-04 17448   0.290E-01    0.267E-02
DAV:   9    -0.889358356151E+03    0.10473E-03   -0.89117E-05 11024   0.191E-01    0.143E-02
DAV:  10    -0.889358245461E+03    0.11069E-03   -0.64468E-05 10904   0.160E-01    0.519E-03
DAV:  11    -0.889358239288E+03    0.61734E-05   -0.56002E-05 10656   0.121E-01
   1 F= -.88935824E+03 E0= -.88933227E+03  d E =-.519373E-01
```

### The Fermi surface

Counting the electrons on the fine mesh at 300 K puts the Fermi level +30 meV from VASP's. The sheets are:

| Band | Share of the zone filled | States per eV and cell | Speed (10⁶ m/s) | Width (eV) |
| --- | --- | --- | --- | --- |
| 226 | 0.981 | 0.296 | 0.68 | 1.36 |
| 227 | 0.918 | 0.388 | 1.1 | 1.09 |
| 228 | 0.733 | 2.56 | 0.53 | 1.42 |
| 229 | 0.256 | 2.12 | 0.77 | 1.37 |
| 230 | 0.112 | 1.05 | 1.2 | 1.08 |

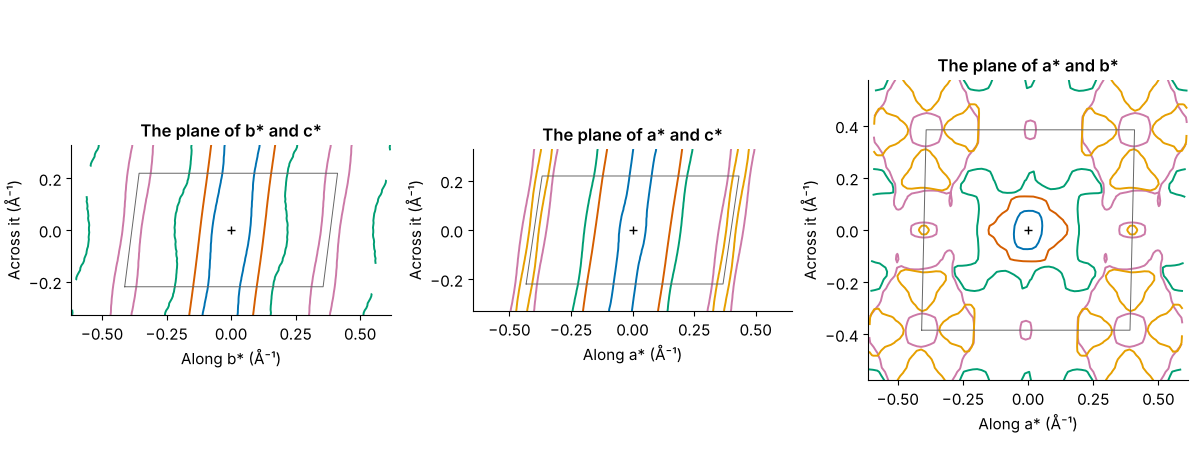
The Fermi surface of Sn5PbCO4 (F3), cut by three planes through Γ, which the cross marks. The grey outline is one cell of the reciprocal lattice, whose a*, b* and c* lie along the Cartesian directions (0.99, 0.00, 0.15), (0.00, 0.99, 0.13) and (0.00, 0.00, 1.00). Colours tell the bands apart.

### Conduction

With one time τ between collisions, σ/τ = e² ∑ vv (−∂f/∂E) over a unit volume. At 300 K, in 10¹⁹ S/(m s), it is:

```
   38.449     0.479     0.005
    0.479    30.265     0.007
    0.005     0.007     0.033
```

Each principal value gives a plasma energy ħ√(σ/τε₀). With one free path λ instead, σ/λ is the same sum with each term over its speed. In 10¹⁴ S/m² it is:

```
    4.091     0.030     0.001
    0.030     3.309     0.001
    0.001     0.001     0.006
```

5 bands cross the Fermi level, with 0.15 states per eV and atom and a root mean square speed of 0.79×10⁶ m/s. The unscreened plasma energies along the principal axes are 0.13, 3.8 and 4.3 eV. The product of the resistivity and the free path is 41×10⁻¹⁶ Ω m², the inverse of the mean σ/λ, which is for grains side by side.

| T (K) | Fermi level (meV) | States per eV and atom | σ/τ (S/(m s)) | σ/τ on the coarser mesh | S (μV/K) | S on the coarser mesh |
| --- | --- | --- | --- | --- | --- | --- |
| 300 | +30 | 0.146 | 2.29×10²⁰ | 9.84×10¹⁹ | −1.4 | +3.1 |
| 600 | +25 | 0.148 | 2.24×10²⁰ | 9.80×10¹⁹ | +1.2 | +8.0 |
| 900 | +20 | 0.149 | 2.22×10²⁰ | 9.73×10¹⁹ | +5.4 | +12.3 |

### Limits

The crystal conducts over twenty times worse along (0.00, 0.00, 1.00) than across it, so band transport hardly applies that way. Spin–orbit coupling, which is strong on Pb, may split bands and reshape the sheets. A mesh twice as coarse, on the same density, changes the mean σ/τ by 57%, and a Fourier series smooths the places where bands cross. Spin–orbit coupling is left out. The time between collisions wasn't calculated, since that needs the coupling to phonons, so no resistivity is predicted. One time for all carriers often gives a metal's Seebeck coefficient the wrong sign.
